# Simulated properties of Al5Bi2Cl21, polymorph S515

The nominal charges in Al5Bi2Cl21 are Al +3, Bi +3 and Cl -1. A structure search gave the polymorphs and their orderings their names. “The learned potential” is the interatomic potential of that search. These logs supplement a report on the compound, whose other calculations supply the inputs that aren't derived here.

S515, an ordered state, as relaxed in r²SCAN+rVV10 with no U, in fractional coordinates:
P1; a 9.370, b 9.698, c 18.488, α 86.3, β 79.5, γ 85.3
Al 0.227 0.785 0.867
Al 0.342 0.701 0.528
Al 0.825 0.713 0.926
Al 0.889 0.188 0.698
Al 0.550 0.924 0.637
Al 0.733 0.243 0.354
Al 0.940 0.161 0.031
Al 0.319 0.219 0.426
Al 0.383 0.689 0.207
Al 0.060 0.421 0.133
Bi 0.475 0.100 0.826
Bi 0.031 0.468 0.567
Bi 0.971 0.573 0.327
Bi 0.532 0.952 0.064
Cl 0.576 0.813 0.736
Cl 0.124 0.738 0.505
Cl 0.335 0.321 0.826
Cl 0.337 0.859 0.612
Cl 0.201 0.164 0.531
Cl 0.194 0.001 0.829
Cl 0.043 0.744 0.960
Cl 0.222 0.651 0.784
Cl 0.902 0.233 0.928
Cl 0.341 0.505 0.590
Cl 0.073 0.301 0.704
Cl 0.758 0.921 0.895
Cl 0.925 0.973 0.698
Cl 0.847 0.571 0.845
Cl 0.878 0.612 0.657
Cl 0.712 0.911 0.544
Cl 0.495 0.161 0.963
Cl 0.823 0.273 0.595
Cl 0.714 0.259 0.785
Cl 0.410 0.781 0.921
Cl 0.480 0.134 0.668
Cl 0.097 0.303 0.229
Cl 0.860 0.336 0.105
Cl 0.844 0.801 0.331
Cl 0.150 0.086 0.044
Cl 0.699 0.654 0.030
Cl 0.716 0.462 0.314
Cl 0.546 0.234 0.450
Cl 0.702 0.120 0.271
Cl 0.504 0.725 0.437
Cl 0.809 0.992 0.085
Cl 0.573 0.802 0.204
Cl 0.250 0.432 0.401
Cl 0.428 0.475 0.200
Cl 0.323 0.080 0.345
Cl 0.432 0.131 0.149
Cl 0.218 0.440 0.039
Cl 0.853 0.549 0.471
Cl 0.297 0.782 0.111
Cl 0.220 0.743 0.302
Cl 0.918 0.204 0.404
Cl 0.972 0.624 0.172
Al has 4 Cl at 2.07–2.29 Å; Bi has 3 or 4 Cl at 2.42–2.87 Å (uncounted ones from 2.91).
By those neighbours, the Al polyhedra share corners with one another and form isolated groups; the Bi polyhedra share corners with one another and form isolated groups. All the bonds between cations and anions together form isolated groups and chains.

A calculation below may use another cell or other axes, or relax the structure again.

## Thermal expansion and heat capacity of polymorph S515

The phonons here are calculated in the learned interatomic potential that was used for the structure search.

A harmonic crystal doesn't expand. A real one does because its frequencies change with strain, so that straining it can lower the phonons' free energy at the cost of some elastic energy. Two routes are taken. The first expands to first order about the static structure, which gives every direction. The second finds the least of the free energy over several volumes, which also gives the bulk modulus against temperature, but it keeps the static shape of the cell at each volume. Neither includes the change of frequency that the phonons' own amplitudes bring.

### Polymorph S515

The structure (P1, 56 atoms) was taken from DFT and relaxed again in the learned potential, since phonons need a structure at rest in the forces that are used. Its volume went from 29.364 to 29.401 Å³ per atom, a change of 0.1%, and the furthest that an atom moved within the cell was 0.097 Å. The conventional cell is then a = 9.404, b = 9.712 and c = 18.432 Å, with α = 86.0°, β = 79.4° and γ = 85.3°.

The force constants come from moving each of the 56 atoms of the primitive cell by ±0.02 Å along three axes, in a supercell of 1456 atoms whose shortest repeat is 36.9 Å. On a mesh of 8×8×4 wave vectors, which avoids Γ, the frequencies reach 18.45 THz and average 5.91 THz. As interpolated, the lowest is imaginary, at 0.12i THz, and the 0.04% of the modes that are imaginary or under 0.1 THz are left out of every sum.

The softest interpolated modes were calculated again in supercells that hold their wave vectors, which are given in the conventional cell's reciprocal axes.

| q | Atoms in the supercell | Lowest mode as interpolated (THz) | Calculated directly (THz) |
| --- | --- | --- | --- |
| (−1/12, −1/12, −1/6) | 672 | 0.14i | 0.15 |
| (1/8, 1/8, 1/4) | 448 | 0.11i | 0.22 |

The mesh's modes are spread as follows, per atom of the crystal. Each mode is divided among the elements by their shares of its kinetic energy.

| Frequency (THz) | All | Al | Cl | Bi |
| --- | --- | --- | --- | --- |
| 0.00 to 0.62 | 0.0748 | 0.0061 | 0.0474 | 0.0213 |
| 0.62 to 1.23 | 0.2528 | 0.0192 | 0.1811 | 0.0525 |
| 1.23 to 1.85 | 0.2934 | 0.0244 | 0.2203 | 0.0487 |
| 1.85 to 2.46 | 0.2946 | 0.0202 | 0.2377 | 0.0367 |
| 2.46 to 3.08 | 0.2271 | 0.0118 | 0.1991 | 0.0162 |
| 3.08 to 3.69 | 0.2660 | 0.0142 | 0.2405 | 0.0113 |
| 3.69 to 4.31 | 0.1498 | 0.0091 | 0.1372 | 0.0036 |
| 4.31 to 4.92 | 0.1504 | 0.0193 | 0.1299 | 0.0012 |
| 4.92 to 5.54 | 0.2047 | 0.0377 | 0.1648 | 0.0022 |
| 5.54 to 6.15 | 0.1434 | 0.0180 | 0.1211 | 0.0043 |
| 6.15 to 6.77 | 0.1196 | 0.0083 | 0.1061 | 0.0052 |
| 6.77 to 7.38 | 0.0356 | 0.0005 | 0.0340 | 0.0011 |
| 7.38 to 8.00 | 0.0018 | 0.0000 | 0.0017 | 0.0001 |
| 9.23 to 9.84 | 0.0536 | 0.0112 | 0.0423 | 0.0000 |
| 9.84 to 10.46 | 0.1039 | 0.0087 | 0.0932 | 0.0020 |
| 10.46 to 11.07 | 0.0925 | 0.0024 | 0.0833 | 0.0068 |
| 11.07 to 11.69 | 0.0427 | 0.0174 | 0.0250 | 0.0002 |
| 11.69 to 12.30 | 0.0287 | 0.0118 | 0.0168 | 0.0001 |
| 12.30 to 12.92 | 0.0357 | 0.0213 | 0.0144 | 0.0000 |
| 12.92 to 13.53 | 0.0714 | 0.0437 | 0.0276 | 0.0002 |
| 14.15 to 14.76 | 0.0903 | 0.0553 | 0.0348 | 0.0002 |
| 14.76 to 15.38 | 0.0642 | 0.0394 | 0.0247 | 0.0001 |
| 15.38 to 15.99 | 0.0241 | 0.0156 | 0.0085 | 0.0000 |
| 16.61 to 17.22 | 0.0179 | 0.0118 | 0.0061 | 0.0000 |
| 17.22 to 17.84 | 0.0714 | 0.0478 | 0.0236 | 0.0000 |
| 17.84 to 18.45 | 0.0893 | 0.0607 | 0.0286 | 0.0000 |

#### Heat capacity and entropy

With x = hν/kT, a mode adds k·x²eˣ/(eˣ − 1)² to the heat capacity, k[x/(eˣ − 1) − ln(1 − e⁻ˣ)] to the entropy, and hν/2 + kT ln(1 − e⁻ˣ) to the free energy. These are averaged over the mesh, and given per atom. The mean square frequency is 59.92 THz², which corresponds to a Debye temperature of (h/k)·√(5⟨ν²⟩/3) = 480 K.

| T (K) | Free energy (meV) | Energy (meV) | Entropy (k) | Cv (k) | Cv (J/(g K)) |
| --- | --- | --- | --- | --- | --- |
| 0 | 36.64 | 36.64 | 0.0000 | 0.0000 | 0.0000 |
| 30 | 36.22 | 37.38 | 0.4486 | 0.6923 | 0.1242 |
| 40 | 35.73 | 38.08 | 0.6833 | 0.9455 | 0.1697 |
| 50 | 35.04 | 39.00 | 0.9183 | 1.1623 | 0.2086 |
| 75 | 32.45 | 41.97 | 1.4718 | 1.5668 | 0.2812 |
| 100 | 28.74 | 45.65 | 1.9625 | 1.8425 | 0.3306 |
| 125 | 24.04 | 49.85 | 2.3966 | 2.0474 | 0.3674 |
| 150 | 18.45 | 54.44 | 2.7846 | 2.2076 | 0.3962 |
| 200 | 4.97 | 64.49 | 3.4537 | 2.4385 | 0.4376 |
| 250 | −11.16 | 75.34 | 4.0153 | 2.5895 | 0.4647 |
| 300 | −29.52 | 86.73 | 4.4969 | 2.6905 | 0.4828 |
| 350 | −49.82 | 98.48 | 4.9172 | 2.7600 | 0.4953 |
| 400 | −71.82 | 110.49 | 5.2891 | 2.8093 | 0.5041 |
| 450 | −95.34 | 122.67 | 5.6222 | 2.8452 | 0.5106 |
| 500 | −120.23 | 134.99 | 5.9234 | 2.8720 | 0.5154 |
| 600 | −173.61 | 159.91 | 6.4505 | 2.9086 | 0.5219 |
| 700 | −231.18 | 185.08 | 6.9008 | 2.9315 | 0.5261 |
| 800 | −292.37 | 210.41 | 7.2933 | 2.9468 | 0.5288 |
| 900 | −356.75 | 235.86 | 7.6410 | 2.9574 | 0.5307 |
| 1000 | −423.96 | 261.38 | 7.9530 | 2.9651 | 0.5321 |

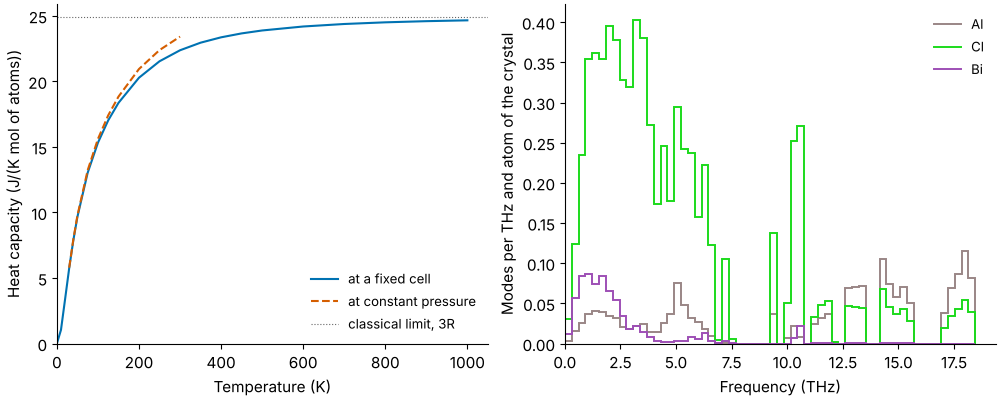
The lattice's heat capacity in S515 (left), and the density of the phonons from which it comes, divided among the elements by their shares of each mode's kinetic energy (right). The curve at constant pressure ends before the strain from warming passes 1.7% in the mean or 3% in one direction.

#### Stiffness

The cell was strained by ±0.6% in each of the six Voigt directions, with shears as engineering strains, and its atoms were relaxed each time. x, y and z are the Cartesian axes in which the conventional cell's unit vectors are a = (1.000, 0.001, −0.001), b = (0.081, 0.997, 0.000), c = (0.185, 0.055, 0.981). Stresses are in GPa, and positive in tension.

| Strain | xx | yy | zz | yz | xz | xy | Energy (meV/atom) | Largest shift (Å) |
| --- | --- | --- | --- | --- | --- | --- | --- | --- |
| +xx | 0.075 | 0.034 | 0.040 | −0.009 | −0.002 | 0.009 | 0.045 | 0.044 |
| −xx | −0.079 | −0.035 | −0.041 | 0.009 | 0.000 | −0.008 | 0.046 | 0.045 |
| +yy | 0.033 | 0.059 | 0.042 | 0.000 | −0.003 | 0.003 | 0.033 | 0.041 |
| −yy | −0.035 | −0.063 | −0.046 | 0.000 | 0.002 | −0.003 | 0.038 | 0.041 |
| +zz | 0.039 | 0.043 | 0.088 | −0.001 | 0.003 | −0.001 | 0.049 | 0.050 |
| −zz | −0.042 | −0.045 | −0.094 | 0.001 | −0.004 | 0.001 | 0.055 | 0.048 |
| +yz | −0.009 | 0.000 | −0.002 | 0.015 | 0.001 | 0.004 | 0.012 | 0.025 |
| −yz | 0.009 | 0.000 | 0.001 | −0.015 | −0.001 | −0.004 | 0.008 | 0.024 |
| +xz | −0.001 | −0.002 | 0.003 | 0.001 | 0.021 | 0.003 | 0.012 | 0.039 |
| −xz | 0.001 | 0.002 | −0.004 | −0.001 | −0.022 | −0.003 | 0.016 | 0.037 |
| +xy | 0.008 | 0.003 | −0.002 | 0.004 | 0.003 | 0.021 | 0.015 | 0.037 |
| −xy | −0.009 | −0.003 | 0.000 | −0.004 | −0.003 | −0.022 | 0.015 | 0.036 |

Each column of the stiffness is the difference between two such stresses over 0.012. So C₁₁ = (0.075 − (−0.079))/0.012 = 12.8 GPa. Making the matrix symmetric and giving it the relaxed structure's symmetry changes no entry by more than 0.1 GPa.

| C (GPa) | xx | yy | zz | yz | xz | xy |
| --- | --- | --- | --- | --- | --- | --- |
| xx | 12.8 | 5.7 | 6.8 | −1.5 | −0.2 | 1.4 |
| yy | 5.7 | 10.2 | 7.3 | 0.0 | −0.4 | 0.5 |
| zz | 6.8 | 7.3 | 15.2 | −0.2 | 0.6 | −0.2 |
| yz | −1.5 | 0.0 | −0.2 | 2.5 | 0.2 | 0.7 |
| xz | −0.2 | −0.4 | 0.6 | 0.2 | 3.6 | 0.4 |
| xy | 1.4 | 0.5 | −0.2 | 0.7 | 0.4 | 3.5 |

Its least eigenvalue is 1.7 GPa, so it resists every strain. Its inverse is the compliance S, and one over the sum of S's upper left nine entries is the static bulk modulus under even pressure, 7.9 GPa.

#### Grüneisen parameters

The force constants were calculated again in each of the twelve strained cells. A mode with eigenvector e and angular frequency ω then has γᵢ = −⟨e|∂D/∂εᵢ|e⟩/(2ω²) = −∂ln ω/∂εᵢ, where D is the dynamical matrix, and its volume parameter is the mean of γ along x, y and z. The optical modes at Γ are these. Modes within 0.005 THz share their mean. No separate long-range electric term is added to the phonons, so the splitting of longitudinal from transverse optical modes is missing at Γ and rough near it.

| Mode | THz | Mostly | γ xx | γ yy | γ zz | γ volume |
| --- | --- | --- | --- | --- | --- | --- |
| 4 | 0.36 | Cl 67% | −0.82 | 2.41 | 0.73 | 0.77 |
| 5 | 0.48 | Cl 65% | −0.07 | −0.17 | −3.81 | −1.35 |
| 6 | 0.64 | Cl 65% | 4.44 | 2.33 | 3.40 | 3.39 |
| 7 | 0.73 | Cl 72% | 3.75 | 1.47 | 0.08 | 1.77 |
| 8 | 0.76 | Cl 70% | −0.59 | 4.06 | −0.15 | 1.11 |
| 9 | 0.84 | Cl 75% | 3.49 | 2.31 | −1.11 | 1.56 |
| 10 | 0.87 | Cl 77% | 2.30 | 1.73 | 3.40 | 2.48 |
| 11 | 0.91 | Cl 70% | 3.57 | 3.84 | 6.01 | 4.47 |
| 12 | 0.97 | Cl 72% | 3.02 | 2.55 | 1.89 | 2.49 |
| 13 | 1.00 | Cl 72% | 0.85 | 3.24 | 1.40 | 1.83 |
| 14 | 1.06 | Cl 76% | 3.39 | 2.97 | 3.31 | 3.22 |
| 15 | 1.08 | Cl 74% | 3.03 | 3.52 | 2.48 | 3.01 |
| 16 | 1.10 | Cl 85% | 2.38 | 1.85 | 1.92 | 2.05 |
| 17 | 1.13 | Cl 74% | 2.77 | 1.62 | 3.89 | 2.76 |
| 18 | 1.19 | Cl 84% | 3.37 | 1.67 | 2.02 | 2.35 |
| 19 | 1.21 | Cl 71% | 1.34 | 2.15 | 2.06 | 1.85 |
| 20 | 1.24 | Cl 72% | 1.49 | 1.64 | 2.02 | 1.72 |
| 21 | 1.27 | Cl 86% | 1.70 | 2.12 | 1.41 | 1.74 |
| 22 | 1.32 | Cl 77% | 2.50 | 2.36 | 2.41 | 2.43 |
| 23 | 1.34 | Cl 71% | 1.62 | 2.51 | 2.36 | 2.16 |
| 24 | 1.37 | Cl 79% | 1.90 | 2.91 | 1.96 | 2.26 |
| 25 | 1.44 | Cl 65% | 2.16 | 1.47 | 2.65 | 2.09 |
| 26 | 1.48 | Cl 70% | 2.14 | 1.09 | 2.31 | 1.85 |
| 27 | 1.55 | Cl 80% | 2.15 | 2.00 | 1.83 | 1.99 |
| 28 | 1.56 | Cl 73% | 2.03 | 1.25 | 2.25 | 1.84 |
| 29 | 1.60 | Cl 75% | 1.19 | 1.36 | 1.68 | 1.41 |
| 30 | 1.62 | Cl 82% | 1.82 | 1.84 | 1.64 | 1.77 |
| 31 | 1.70 | Cl 67% | 1.10 | 1.88 | 1.38 | 1.46 |
| 32 | 1.74 | Cl 78% | 2.00 | 1.56 | 1.13 | 1.56 |
| 33 | 1.78 | Cl 66% | 1.18 | 1.71 | 1.35 | 1.41 |
| 34 | 1.83 | Cl 61% | 1.57 | 1.11 | 1.07 | 1.25 |
| 35 | 1.86 | Cl 79% | 1.52 | 1.66 | 1.50 | 1.56 |
| 36 | 1.90 | Cl 83% | 1.78 | 1.56 | 1.49 | 1.61 |
| 37 | 1.92 | Cl 84% | 2.00 | 1.64 | 1.68 | 1.77 |
| 38 | 1.97 | Cl 79% | 2.19 | 2.03 | 2.12 | 2.11 |
| 39 | 1.99 | Cl 79% | 0.84 | 1.53 | 0.88 | 1.08 |
| 40 | 2.01 | Cl 79% | 0.84 | 1.98 | 2.31 | 1.71 |
| 41 | 2.07 | Cl 83% | 0.58 | 1.15 | 1.45 | 1.06 |
| 42 | 2.09 | Cl 89% | 1.66 | 1.74 | 1.81 | 1.73 |
| 43 | 2.10 | Cl 78% | 1.11 | 1.36 | 1.56 | 1.34 |
| 44 | 2.16 | Cl 83% | 1.03 | 1.30 | 1.42 | 1.25 |
| 45 | 2.18 | Cl 78% | 0.93 | 1.38 | 1.43 | 1.25 |
| 46 | 2.19 | Cl 84% | 1.34 | 2.21 | 1.90 | 1.82 |
| 47 | 2.26 | Cl 79% | 0.61 | 0.76 | 1.19 | 0.86 |
| 48 | 2.33 | Cl 78% | 1.15 | 1.27 | 1.13 | 1.18 |
| 49 | 2.37 | Cl 82% | 0.81 | 1.44 | 1.47 | 1.24 |
| 50 | 2.42 | Cl 82% | 0.84 | 1.79 | 2.16 | 1.60 |
| 51 | 2.44 | Cl 78% | 1.32 | 1.79 | 2.14 | 1.75 |
| 52 | 2.46 | Cl 82% | 1.70 | 1.26 | 1.94 | 1.63 |
| 53 | 2.57 | Cl 88% | 0.97 | 0.82 | 1.29 | 1.03 |
| 54 | 2.58 | Cl 82% | 0.91 | 0.57 | 1.48 | 0.99 |
| 55 | 2.64 | Cl 87% | 1.46 | 1.07 | 1.25 | 1.26 |
| 56 | 2.67 | Cl 86% | 0.84 | 0.06 | 1.15 | 0.68 |
| 57 | 2.69 | Cl 84% | 1.38 | 0.76 | 0.89 | 1.01 |
| 58 | 2.78 | Cl 86% | 0.89 | 0.66 | 1.07 | 0.87 |
| 59 | 2.83 | Cl 90% | 0.67 | 0.68 | 0.85 | 0.73 |
| 60 | 2.91 | Cl 90% | 1.54 | 0.51 | 1.17 | 1.07 |
| 61 | 2.95 | Cl 90% | 1.42 | 0.75 | 0.98 | 1.05 |
| 62 | 2.96 | Cl 91% | 1.42 | 0.75 | 0.98 | 1.05 |
| 63 | 2.99 | Cl 89% | 1.08 | 0.60 | 1.15 | 0.94 |
| 64 | 3.03 | Cl 89% | 1.16 | 0.54 | 1.41 | 1.04 |
| 65 | 3.13 | Cl 96% | 0.89 | 0.53 | 1.27 | 0.90 |
| 66 | 3.14 | Cl 91% | 0.86 | 0.39 | 0.94 | 0.73 |
| 67 | 3.16 | Cl 95% | 1.03 | 0.29 | 1.20 | 0.84 |
| 68 | 3.23 | Cl 84% | 0.82 | 0.36 | 0.76 | 0.65 |
| 69 | 3.27 | Cl 87% | 1.23 | 0.43 | 1.22 | 0.96 |
| 70 | 3.27 | Cl 89% | 1.27 | 0.49 | 1.00 | 0.92 |
| 71 | 3.31 | Cl 87% | 1.10 | 0.45 | 1.14 | 0.90 |
| 72 | 3.38 | Cl 92% | 1.17 | 0.64 | 1.24 | 1.02 |
| 73 | 3.42 | Cl 94% | 1.31 | 0.70 | 0.79 | 0.93 |
| 74 | 3.49 | Cl 93% | 1.16 | 0.54 | 0.63 | 0.78 |
| 75 | 3.53 | Cl 95% | 1.56 | 0.64 | 0.77 | 0.99 |
| 76 | 3.58 | Cl 91% | 0.92 | 0.56 | 1.23 | 0.90 |
| 77 | 3.61 | Cl 88% | 0.82 | 0.75 | 0.93 | 0.83 |
| 78 | 3.62 | Cl 86% | 1.06 | 0.64 | 0.69 | 0.80 |
| 79 | 3.71 | Cl 90% | 0.90 | 0.83 | 0.90 | 0.88 |
| 80 | 3.73 | Cl 93% | 0.94 | 0.80 | 1.18 | 0.97 |
| 81 | 3.74 | Cl 93% | 0.80 | 0.52 | 0.82 | 0.71 |
| 82 | 3.81 | Cl 92% | 1.02 | 0.48 | 1.00 | 0.83 |
| 83 | 3.88 | Cl 96% | 0.86 | 0.65 | 1.04 | 0.85 |
| 84 | 3.96 | Cl 93% | 0.92 | 0.49 | 0.71 | 0.71 |
| 85 | 4.06 | Cl 90% | 1.04 | 0.59 | 0.58 | 0.74 |
| 86 | 4.25 | Cl 93% | 0.41 | 0.41 | 0.64 | 0.49 |
| 87 | 4.30 | Cl 90% | 0.94 | 0.21 | 0.60 | 0.58 |
| 88 | 4.32 | Cl 87% | 0.40 | 0.50 | 0.09 | 0.33 |
| 89 | 4.43 | Cl 90% | 0.11 | 0.33 | 0.39 | 0.28 |
| 90 | 4.45 | Cl 93% | 0.26 | 0.22 | 0.31 | 0.26 |
| 91 | 4.51 | Cl 91% | 0.57 | 0.17 | 0.38 | 0.37 |
| 92 | 4.56 | Cl 89% | 0.18 | 0.39 | 0.30 | 0.29 |
| 93 | 4.67 | Cl 82% | 0.18 | 0.22 | 0.00 | 0.13 |
| 94 | 4.85 | Cl 80% | −0.06 | 0.08 | 0.06 | 0.03 |
| 95 | 4.87 | Cl 84% | 0.13 | 0.19 | 0.10 | 0.14 |
| 96 | 4.89 | Cl 80% | 0.08 | 0.10 | 0.22 | 0.13 |
| 97 | 4.94 | Cl 82% | 0.15 | 0.34 | 0.22 | 0.23 |
| 98 | 4.97 | Cl 78% | 0.08 | 0.10 | 0.18 | 0.12 |
| 99 | 5.02 | Cl 79% | 0.15 | 0.20 | 0.22 | 0.19 |
| 100 | 5.07 | Cl 72% | 0.10 | 0.13 | 0.18 | 0.14 |
| 101 | 5.14 | Cl 72% | 0.07 | 0.09 | 0.06 | 0.07 |
| 102 | 5.18 | Cl 77% | 0.10 | 0.18 | 0.22 | 0.16 |
| 103 | 5.22 | Cl 78% | −0.02 | 0.41 | 0.17 | 0.19 |
| 104 | 5.26 | Cl 84% | 0.31 | 0.26 | 0.40 | 0.32 |
| 105 | 5.39 | Cl 85% | 0.06 | 0.27 | 0.43 | 0.25 |
| 106 | 5.46 | Cl 85% | 0.20 | 0.41 | 0.47 | 0.36 |
| 107 | 5.48 | Cl 86% | −0.02 | 0.34 | 0.45 | 0.25 |
| 108 | 5.52 | Cl 89% | 0.46 | 0.17 | 0.41 | 0.34 |
| 109 | 5.57 | Cl 82% | 0.19 | 0.08 | 0.33 | 0.20 |
| 110 | 5.64 | Cl 87% | 0.15 | 0.19 | 0.41 | 0.25 |
| 111 | 5.70 | Cl 83% | 0.11 | 0.31 | 0.36 | 0.26 |
| 112 | 5.81 | Cl 87% | 0.11 | 0.05 | 0.55 | 0.24 |
| 113 | 5.99 | Cl 81% | 0.26 | 0.21 | 0.25 | 0.24 |
| 114 | 6.05 | Cl 83% | 0.34 | 0.09 | 0.36 | 0.27 |
| 115 | 6.05 | Cl 83% | 0.34 | 0.09 | 0.36 | 0.27 |
| 116 | 6.12 | Cl 83% | 0.59 | 0.34 | 0.86 | 0.59 |
| 117 | 6.15 | Cl 87% | 0.63 | 0.36 | 0.68 | 0.56 |
| 118 | 6.32 | Cl 88% | 0.32 | 0.45 | 0.35 | 0.37 |
| 119 | 6.37 | Cl 90% | 0.60 | 0.25 | 0.40 | 0.42 |
| 120 | 6.45 | Cl 92% | 0.38 | 0.30 | 0.38 | 0.35 |
| 121 | 6.64 | Cl 91% | 0.44 | 0.34 | 0.20 | 0.33 |
| 122 | 6.71 | Cl 90% | 0.44 | 0.35 | 0.14 | 0.31 |
| 123 | 7.26 | Cl 96% | −0.10 | 0.38 | 0.39 | 0.22 |
| 124 | 7.37 | Cl 96% | 0.28 | 0.35 | 0.54 | 0.39 |
| 125 | 9.30 | Cl 79% | 0.51 | 0.27 | 0.06 | 0.28 |
| 126 | 9.35 | Cl 76% | 0.67 | 0.26 | 0.24 | 0.39 |
| 127 | 9.47 | Cl 81% | 0.25 | 0.26 | 0.24 | 0.25 |
| 128 | 9.88 | Cl 88% | 0.03 | 0.36 | 0.10 | 0.16 |
| 129 | 10.26 | Cl 87% | 0.40 | 0.16 | −0.01 | 0.18 |
| 130 | 10.30 | Cl 88% | 0.39 | 0.09 | 0.03 | 0.17 |
| 131 | 10.34 | Cl 94% | 0.14 | 0.05 | 0.26 | 0.15 |
| 132 | 10.37 | Cl 90% | 0.23 | 0.31 | 0.18 | 0.24 |
| 133 | 10.41 | Cl 89% | 0.18 | 0.20 | 0.13 | 0.17 |
| 134 | 10.51 | Cl 88% | 0.16 | 0.24 | 0.19 | 0.20 |
| 135 | 10.54 | Cl 89% | 0.16 | 0.13 | 0.20 | 0.16 |
| 136 | 10.55 | Cl 91% | 0.16 | 0.17 | 0.18 | 0.17 |
| 137 | 10.57 | Cl 89% | 0.08 | 0.19 | 0.27 | 0.18 |
| 138 | 10.67 | Cl 93% | 0.16 | 0.37 | 0.33 | 0.29 |
| 139 | 11.25 | Cl 58% | 0.10 | 0.15 | 0.17 | 0.14 |
| 140 | 11.44 | Cl 56% | 0.05 | 0.35 | 0.10 | 0.17 |
| 141 | 11.62 | Cl 69% | 0.10 | 0.14 | 0.23 | 0.16 |
| 142 | 11.75 | Cl 57% | 0.09 | 0.22 | 0.04 | 0.11 |
| 143 | 12.67 | Al 56% | 0.08 | 0.17 | 0.15 | 0.13 |
| 144 | 12.89 | Al 63% | −0.09 | 0.39 | 0.10 | 0.14 |
| 145 | 13.12 | Al 61% | 0.23 | −0.03 | 0.20 | 0.13 |
| 146 | 13.14 | Al 60% | 0.05 | 0.01 | −0.02 | 0.01 |
| 147 | 13.27 | Al 61% | 0.17 | −0.02 | 0.12 | 0.09 |
| 148 | 13.48 | Al 62% | 0.44 | 0.03 | 0.30 | 0.26 |
| 149 | 14.21 | Al 62% | 0.12 | 0.09 | 0.18 | 0.13 |
| 150 | 14.33 | Al 60% | 0.03 | 0.08 | 0.15 | 0.08 |
| 151 | 14.41 | Al 62% | 0.10 | 0.21 | 0.14 | 0.15 |
| 152 | 14.47 | Al 62% | 0.10 | 0.15 | 0.13 | 0.13 |
| 153 | 14.70 | Al 62% | 0.08 | 0.09 | 0.13 | 0.10 |
| 154 | 14.76 | Al 60% | 0.06 | 0.04 | 0.14 | 0.08 |
| 155 | 14.97 | Al 62% | 0.01 | 0.05 | 0.00 | 0.02 |
| 156 | 15.10 | Al 59% | 0.18 | 0.10 | 0.19 | 0.16 |
| 157 | 15.30 | Al 64% | 0.07 | 0.00 | 0.11 | 0.06 |
| 158 | 15.53 | Al 64% | 0.28 | −0.08 | 0.17 | 0.12 |
| 159 | 16.92 | Al 66% | 0.00 | 0.10 | 0.13 | 0.08 |
| 160 | 17.28 | Al 67% | 0.14 | 0.03 | 0.13 | 0.10 |
| 161 | 17.49 | Al 67% | 0.02 | 0.12 | 0.05 | 0.06 |
| 162 | 17.56 | Al 67% | 0.08 | 0.06 | 0.06 | 0.07 |
| 163 | 17.73 | Al 67% | 0.08 | 0.11 | 0.07 | 0.09 |
| 164 | 17.87 | Al 68% | 0.00 | 0.01 | 0.12 | 0.04 |
| 165 | 17.95 | Al 68% | 0.03 | 0.08 | 0.04 | 0.05 |
| 166 | 18.12 | Al 68% | 0.06 | 0.01 | 0.07 | 0.05 |
| 167 | 18.15 | Al 68% | 0.02 | 0.11 | 0.03 | 0.05 |
| 168 | 18.39 | Al 68% | 0.06 | 0.11 | 0.02 | 0.06 |

Over the whole mesh, with the branches numbered by frequency at each wave vector:

| Branch | Range (THz) | Mean γ | Its standard deviation | Heat capacity at 300 K (k) | Mostly |
| --- | --- | --- | --- | --- | --- |
| 1 | 0.12i to 0.42 | 2.36 | 2.81 | 0.945 | Cl 67% |
| 2 | 0.10 to 0.54 | 2.48 | 1.05 | 0.992 | Cl 62% |
| 3 | 0.20 to 0.61 | 2.53 | 0.94 | 0.999 | Cl 62% |
| 4 | 0.37 to 0.65 | 2.39 | 0.69 | 0.999 | Cl 62% |
| 5 | 0.48 to 0.71 | 2.40 | 0.88 | 0.999 | Cl 64% |
| 6 | 0.61 to 0.78 | 2.58 | 0.62 | 0.999 | Cl 66% |
| 7 | 0.68 to 0.79 | 2.42 | 0.55 | 0.999 | Cl 68% |
| 8 | 0.74 to 0.85 | 2.59 | 0.53 | 0.999 | Cl 69% |
| 9 | 0.79 to 0.89 | 2.41 | 0.49 | 0.998 | Cl 70% |
| 10 | 0.84 to 0.94 | 2.22 | 0.55 | 0.998 | Cl 72% |
| 11 | 0.89 to 0.97 | 2.25 | 0.55 | 0.998 | Cl 71% |
| 12 | 0.94 to 1.02 | 2.20 | 0.44 | 0.998 | Cl 71% |
| 13 | 0.98 to 1.05 | 2.20 | 0.41 | 0.998 | Cl 72% |
| 14 | 1.02 to 1.09 | 2.40 | 0.32 | 0.998 | Cl 73% |
| 15 | 1.05 to 1.13 | 2.39 | 0.34 | 0.997 | Cl 75% |
| 16 | 1.08 to 1.16 | 2.37 | 0.39 | 0.997 | Cl 77% |
| 17 | 1.12 to 1.20 | 2.19 | 0.33 | 0.997 | Cl 77% |
| 18 | 1.17 to 1.25 | 2.22 | 0.31 | 0.997 | Cl 76% |
| 19 | 1.21 to 1.28 | 2.13 | 0.25 | 0.997 | Cl 75% |
| 20 | 1.23 to 1.32 | 2.13 | 0.27 | 0.997 | Cl 76% |
| 21 | 1.25 to 1.36 | 2.03 | 0.26 | 0.996 | Cl 78% |
| 22 | 1.30 to 1.41 | 2.05 | 0.29 | 0.996 | Cl 77% |
| 23 | 1.33 to 1.45 | 2.12 | 0.30 | 0.996 | Cl 77% |
| 24 | 1.37 to 1.49 | 2.01 | 0.27 | 0.996 | Cl 75% |
| 25 | 1.41 to 1.51 | 1.98 | 0.28 | 0.995 | Cl 73% |
| 26 | 1.45 to 1.54 | 1.90 | 0.23 | 0.995 | Cl 76% |
| 27 | 1.51 to 1.56 | 1.97 | 0.24 | 0.995 | Cl 76% |
| 28 | 1.53 to 1.60 | 1.92 | 0.20 | 0.995 | Cl 76% |
| 29 | 1.56 to 1.66 | 1.89 | 0.24 | 0.994 | Cl 76% |
| 30 | 1.61 to 1.68 | 1.78 | 0.21 | 0.994 | Cl 75% |
| 31 | 1.65 to 1.71 | 1.72 | 0.24 | 0.994 | Cl 73% |
| 32 | 1.69 to 1.75 | 1.80 | 0.24 | 0.994 | Cl 74% |
| 33 | 1.72 to 1.80 | 1.73 | 0.25 | 0.993 | Cl 71% |
| 34 | 1.75 to 1.85 | 1.58 | 0.20 | 0.993 | Cl 73% |
| 35 | 1.80 to 1.87 | 1.52 | 0.22 | 0.993 | Cl 75% |
| 36 | 1.84 to 1.90 | 1.60 | 0.25 | 0.993 | Cl 77% |
| 37 | 1.88 to 1.94 | 1.54 | 0.21 | 0.992 | Cl 78% |
| 38 | 1.91 to 1.99 | 1.49 | 0.20 | 0.992 | Cl 78% |
| 39 | 1.94 to 2.02 | 1.63 | 0.23 | 0.992 | Cl 80% |
| 40 | 1.98 to 2.06 | 1.44 | 0.22 | 0.991 | Cl 82% |
| 41 | 2.02 to 2.10 | 1.43 | 0.20 | 0.991 | Cl 82% |
| 42 | 2.04 to 2.13 | 1.39 | 0.17 | 0.991 | Cl 82% |
| 43 | 2.07 to 2.17 | 1.44 | 0.16 | 0.990 | Cl 81% |
| 44 | 2.12 to 2.21 | 1.40 | 0.22 | 0.990 | Cl 82% |
| 45 | 2.17 to 2.24 | 1.39 | 0.17 | 0.990 | Cl 82% |
| 46 | 2.21 to 2.28 | 1.36 | 0.14 | 0.989 | Cl 80% |
| 47 | 2.25 to 2.32 | 1.25 | 0.13 | 0.989 | Cl 79% |
| 48 | 2.30 to 2.36 | 1.20 | 0.11 | 0.988 | Cl 80% |
| 49 | 2.32 to 2.39 | 1.21 | 0.13 | 0.988 | Cl 81% |
| 50 | 2.37 to 2.42 | 1.33 | 0.15 | 0.988 | Cl 83% |
| 51 | 2.40 to 2.46 | 1.44 | 0.17 | 0.988 | Cl 84% |
| 52 | 2.44 to 2.49 | 1.40 | 0.16 | 0.987 | Cl 82% |
| 53 | 2.50 to 2.58 | 1.06 | 0.12 | 0.986 | Cl 88% |
| 54 | 2.57 to 2.61 | 1.01 | 0.08 | 0.986 | Cl 84% |
| 55 | 2.59 to 2.65 | 0.95 | 0.10 | 0.986 | Cl 87% |
| 56 | 2.63 to 2.70 | 0.95 | 0.13 | 0.985 | Cl 85% |
| 57 | 2.66 to 2.74 | 1.04 | 0.11 | 0.985 | Cl 86% |
| 58 | 2.71 to 2.80 | 1.04 | 0.08 | 0.984 | Cl 87% |
| 59 | 2.77 to 2.86 | 1.01 | 0.15 | 0.983 | Cl 88% |
| 60 | 2.84 to 2.90 | 0.94 | 0.09 | 0.983 | Cl 89% |
| 61 | 2.91 to 2.96 | 0.96 | 0.09 | 0.982 | Cl 91% |
| 62 | 2.94 to 3.00 | 0.87 | 0.07 | 0.981 | Cl 91% |
| 63 | 2.99 to 3.04 | 0.90 | 0.12 | 0.981 | Cl 89% |
| 64 | 3.02 to 3.08 | 0.92 | 0.14 | 0.980 | Cl 92% |
| 65 | 3.06 to 3.13 | 0.86 | 0.13 | 0.980 | Cl 91% |
| 66 | 3.12 to 3.17 | 0.84 | 0.14 | 0.979 | Cl 92% |
| 67 | 3.14 to 3.20 | 0.92 | 0.09 | 0.979 | Cl 92% |
| 68 | 3.18 to 3.24 | 0.94 | 0.11 | 0.978 | Cl 91% |
| 69 | 3.23 to 3.29 | 0.94 | 0.10 | 0.978 | Cl 89% |
| 70 | 3.27 to 3.32 | 0.88 | 0.08 | 0.977 | Cl 89% |
| 71 | 3.30 to 3.37 | 0.84 | 0.10 | 0.977 | Cl 89% |
| 72 | 3.35 to 3.40 | 0.89 | 0.06 | 0.976 | Cl 89% |
| 73 | 3.39 to 3.44 | 0.82 | 0.07 | 0.975 | Cl 90% |
| 74 | 3.44 to 3.52 | 0.83 | 0.06 | 0.975 | Cl 91% |
| 75 | 3.49 to 3.54 | 0.98 | 0.07 | 0.974 | Cl 92% |
| 76 | 3.51 to 3.60 | 0.94 | 0.09 | 0.974 | Cl 92% |
| 77 | 3.56 to 3.62 | 0.84 | 0.08 | 0.973 | Cl 89% |
| 78 | 3.60 to 3.65 | 0.80 | 0.05 | 0.972 | Cl 89% |
| 79 | 3.63 to 3.70 | 0.80 | 0.05 | 0.972 | Cl 90% |
| 80 | 3.68 to 3.80 | 0.73 | 0.07 | 0.971 | Cl 91% |
| 81 | 3.75 to 3.83 | 0.78 | 0.05 | 0.970 | Cl 93% |
| 82 | 3.80 to 3.85 | 0.82 | 0.04 | 0.969 | Cl 92% |
| 83 | 3.86 to 3.91 | 0.85 | 0.05 | 0.968 | Cl 93% |
| 84 | 3.96 to 3.99 | 0.74 | 0.08 | 0.967 | Cl 93% |
| 85 | 4.01 to 4.06 | 0.70 | 0.04 | 0.966 | Cl 92% |
| 86 | 4.12 to 4.26 | 0.45 | 0.03 | 0.963 | Cl 90% |
| 87 | 4.25 to 4.30 | 0.50 | 0.04 | 0.962 | Cl 91% |
| 88 | 4.28 to 4.36 | 0.43 | 0.06 | 0.961 | Cl 88% |
| 89 | 4.41 to 4.44 | 0.29 | 0.04 | 0.959 | Cl 89% |
| 90 | 4.43 to 4.50 | 0.30 | 0.05 | 0.958 | Cl 91% |
| 91 | 4.48 to 4.55 | 0.30 | 0.04 | 0.958 | Cl 90% |
| 92 | 4.54 to 4.57 | 0.30 | 0.02 | 0.957 | Cl 90% |
| 93 | 4.67 to 4.73 | 0.20 | 0.03 | 0.954 | Cl 83% |
| 94 | 4.84 to 4.88 | 0.10 | 0.03 | 0.951 | Cl 82% |
| 95 | 4.87 to 4.92 | 0.11 | 0.02 | 0.950 | Cl 82% |
| 96 | 4.90 to 4.93 | 0.14 | 0.02 | 0.950 | Cl 82% |
| 97 | 4.93 to 4.96 | 0.20 | 0.03 | 0.949 | Cl 82% |
| 98 | 4.97 to 5.00 | 0.17 | 0.02 | 0.949 | Cl 79% |
| 99 | 4.99 to 5.04 | 0.18 | 0.02 | 0.948 | Cl 79% |
| 100 | 5.07 to 5.12 | 0.15 | 0.02 | 0.946 | Cl 75% |
| 101 | 5.14 to 5.20 | 0.14 | 0.04 | 0.945 | Cl 77% |
| 102 | 5.18 to 5.23 | 0.21 | 0.04 | 0.944 | Cl 81% |
| 103 | 5.22 to 5.27 | 0.17 | 0.03 | 0.943 | Cl 77% |
| 104 | 5.26 to 5.32 | 0.24 | 0.07 | 0.942 | Cl 79% |
| 105 | 5.38 to 5.44 | 0.27 | 0.04 | 0.940 | Cl 85% |
| 106 | 5.42 to 5.47 | 0.26 | 0.08 | 0.939 | Cl 85% |
| 107 | 5.45 to 5.51 | 0.35 | 0.06 | 0.938 | Cl 85% |
| 108 | 5.52 to 5.59 | 0.31 | 0.04 | 0.937 | Cl 87% |
| 109 | 5.56 to 5.64 | 0.23 | 0.03 | 0.936 | Cl 85% |
| 110 | 5.63 to 5.67 | 0.24 | 0.06 | 0.935 | Cl 84% |
| 111 | 5.67 to 5.77 | 0.26 | 0.04 | 0.933 | Cl 85% |
| 112 | 5.75 to 5.89 | 0.29 | 0.04 | 0.931 | Cl 87% |
| 113 | 5.95 to 6.02 | 0.30 | 0.03 | 0.927 | Cl 82% |
| 114 | 6.02 to 6.06 | 0.27 | 0.08 | 0.926 | Cl 84% |
| 115 | 6.05 to 6.12 | 0.27 | 0.07 | 0.925 | Cl 83% |
| 116 | 6.12 to 6.20 | 0.57 | 0.03 | 0.923 | Cl 86% |
| 117 | 6.16 to 6.24 | 0.55 | 0.05 | 0.922 | Cl 85% |
| 118 | 6.31 to 6.35 | 0.42 | 0.03 | 0.919 | Cl 88% |
| 119 | 6.37 to 6.44 | 0.38 | 0.04 | 0.917 | Cl 89% |
| 120 | 6.43 to 6.49 | 0.32 | 0.02 | 0.916 | Cl 91% |
| 121 | 6.64 to 6.70 | 0.34 | 0.01 | 0.910 | Cl 90% |
| 122 | 6.70 to 6.80 | 0.32 | 0.01 | 0.909 | Cl 91% |
| 123 | 7.23 to 7.30 | 0.20 | 0.02 | 0.895 | Cl 95% |
| 124 | 7.32 to 7.41 | 0.43 | 0.02 | 0.892 | Cl 96% |
| 125 | 9.30 to 9.33 | 0.28 | 0.00 | 0.834 | Cl 79% |
| 126 | 9.35 to 9.43 | 0.38 | 0.01 | 0.831 | Cl 77% |
| 127 | 9.47 to 9.49 | 0.25 | 0.00 | 0.828 | Cl 81% |
| 128 | 9.88 to 9.93 | 0.16 | 0.00 | 0.815 | Cl 88% |
| 129 | 10.27 to 10.33 | 0.18 | 0.01 | 0.801 | Cl 88% |
| 130 | 10.29 to 10.35 | 0.18 | 0.01 | 0.801 | Cl 88% |
| 131 | 10.34 to 10.38 | 0.18 | 0.02 | 0.800 | Cl 92% |
| 132 | 10.36 to 10.40 | 0.21 | 0.02 | 0.799 | Cl 91% |
| 133 | 10.41 to 10.47 | 0.17 | 0.01 | 0.797 | Cl 90% |
| 134 | 10.50 to 10.51 | 0.18 | 0.01 | 0.794 | Cl 91% |
| 135 | 10.53 to 10.55 | 0.17 | 0.00 | 0.793 | Cl 89% |
| 136 | 10.54 to 10.58 | 0.19 | 0.01 | 0.793 | Cl 89% |
| 137 | 10.57 to 10.63 | 0.18 | 0.01 | 0.791 | Cl 89% |
| 138 | 10.67 to 10.70 | 0.28 | 0.01 | 0.788 | Cl 93% |
| 139 | 11.24 to 11.33 | 0.15 | 0.01 | 0.767 | Cl 57% |
| 140 | 11.44 to 11.59 | 0.16 | 0.01 | 0.759 | Cl 57% |
| 141 | 11.63 to 11.80 | 0.15 | 0.00 | 0.753 | Cl 63% |
| 142 | 11.76 to 12.06 | 0.14 | 0.01 | 0.746 | Cl 57% |
| 143 | 12.67 to 12.74 | 0.14 | 0.00 | 0.717 | Al 56% |
| 144 | 12.87 to 12.91 | 0.13 | 0.01 | 0.710 | Al 63% |
| 145 | 13.07 to 13.14 | 0.07 | 0.02 | 0.702 | Al 61% |
| 146 | 13.14 to 13.23 | 0.08 | 0.04 | 0.699 | Al 60% |
| 147 | 13.21 to 13.32 | 0.08 | 0.02 | 0.696 | Al 61% |
| 148 | 13.42 to 13.50 | 0.24 | 0.01 | 0.689 | Al 62% |
| 149 | 14.20 to 14.28 | 0.11 | 0.01 | 0.661 | Al 62% |
| 150 | 14.33 to 14.39 | 0.12 | 0.04 | 0.656 | Al 60% |
| 151 | 14.40 to 14.44 | 0.13 | 0.02 | 0.654 | Al 61% |
| 152 | 14.46 to 14.59 | 0.13 | 0.02 | 0.650 | Al 62% |
| 153 | 14.63 to 14.74 | 0.10 | 0.00 | 0.644 | Al 62% |
| 154 | 14.76 to 14.92 | 0.10 | 0.01 | 0.639 | Al 60% |
| 155 | 14.96 to 15.10 | 0.05 | 0.01 | 0.630 | Al 62% |
| 156 | 15.10 to 15.24 | 0.15 | 0.01 | 0.626 | Al 60% |
| 157 | 15.30 to 15.42 | 0.06 | 0.00 | 0.619 | Al 64% |
| 158 | 15.50 to 15.58 | 0.12 | 0.00 | 0.612 | Al 65% |
| 159 | 16.92 to 17.03 | 0.08 | 0.00 | 0.560 | Al 66% |
| 160 | 17.28 to 17.36 | 0.10 | 0.00 | 0.547 | Al 67% |
| 161 | 17.48 to 17.55 | 0.06 | 0.00 | 0.540 | Al 67% |
| 162 | 17.56 to 17.65 | 0.07 | 0.00 | 0.537 | Al 67% |
| 163 | 17.71 to 17.75 | 0.08 | 0.00 | 0.532 | Al 67% |
| 164 | 17.87 to 17.96 | 0.05 | 0.01 | 0.526 | Al 68% |
| 165 | 17.93 to 18.04 | 0.05 | 0.00 | 0.524 | Al 68% |
| 166 | 18.02 to 18.18 | 0.05 | 0.00 | 0.520 | Al 68% |
| 167 | 18.16 to 18.31 | 0.07 | 0.01 | 0.515 | Al 68% |
| 168 | 18.33 to 18.45 | 0.05 | 0.01 | 0.510 | Al 67% |

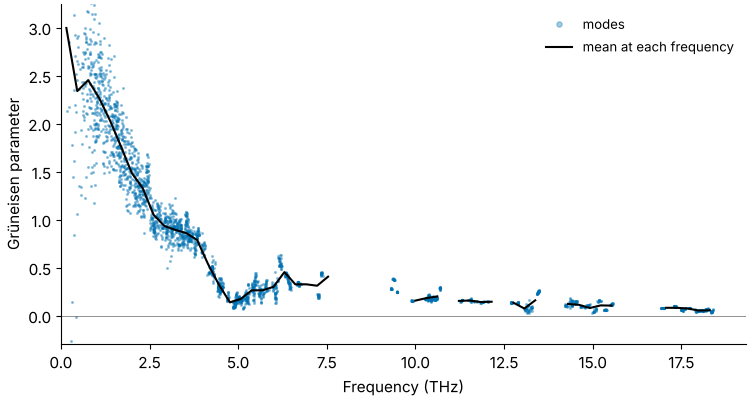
The volume Grüneisen parameters of 2,500 modes of S515 picked at random from the mesh, of which 16 lie outside the plot. A positive one softens as the crystal swells. Modes with a negative one hold 0.1% of the heat capacity at 300 K.

#### Expansion to first order

Warming at a fixed cell builds up a thermal pressure, positive in compression, whose slope with temperature is Σ c·γᵢ/V over the modes, where c is a mode's heat capacity. Letting the cell yield turns that into α = S·Σ c·γ/V. At 300 K, Cv = 2.6905 k per atom and V = 29.401 Å³ per atom, so Cv/V = 1.2634 MPa/K.

| Direction | γ, weighted by heat capacity | Thermal pressure's slope (MPa/K) | α (10⁻⁶/K) |
| --- | --- | --- | --- |
| xx | 0.917 | 1.159 | 70.67 |
| yy | 0.913 | 1.153 | 61.36 |
| zz | 0.998 | 1.261 | 21.89 |
| yz | 0.111 | 0.140 | 111.46 |
| xz | 0.023 | 0.030 | 15.64 |
| xy | 0.010 | 0.012 | −54.69 |

The first three add up to a volume coefficient of 153.9×10⁻⁶/K, and the shears are engineering strains. The tensor's principal values are −22.9, 67.1, 109.8×10⁻⁶/K. Zero-point motion alone swells the static cell by 0.87% in volume. The heat capacity at constant pressure adds T·V·α·C·α, which is 0.1250 k per atom at 300 K.

| T (K) | γ = αBV/Cv | α along a (10⁻⁶/K) | along b | along c | α volume | Volume over the static one (%) | Cp (J/(K mol of atoms)) |
| --- | --- | --- | --- | --- | --- | --- | --- |
| 30 | 2.010 | 38.39 | 37.71 | 12.21 | 83.14 | 0.994 | 5.791 |
| 40 | 1.782 | 46.83 | 42.98 | 16.26 | 100.67 | 1.086 | 7.926 |
| 50 | 1.623 | 52.66 | 46.10 | 19.46 | 112.71 | 1.194 | 9.762 |
| 75 | 1.388 | 60.72 | 50.24 | 24.56 | 129.87 | 1.500 | 13.217 |
| 100 | 1.258 | 64.54 | 52.41 | 27.28 | 138.50 | 1.836 | 15.604 |
| 125 | 1.174 | 66.66 | 53.78 | 28.84 | 143.53 | 2.189 | 17.403 |
| 150 | 1.113 | 67.97 | 54.73 | 29.83 | 146.78 | 2.552 | 18.831 |
| 200 | 1.034 | 69.44 | 55.93 | 30.97 | 150.60 | 3.297 | 20.940 |
| 250 | 0.987 | 70.19 | 56.62 | 31.59 | 152.68 | 4.055 | 22.383 |
| 300 | 0.958 | 70.62 | 57.05 | 31.97 | 153.93 | 4.822 | 23.409 |

Under 30 K the mesh is too coarse for the few modes that count. By 350 K the strain from warming has passed 1.7% in the mean or 3% in one direction, and a theory of first order gives no value.

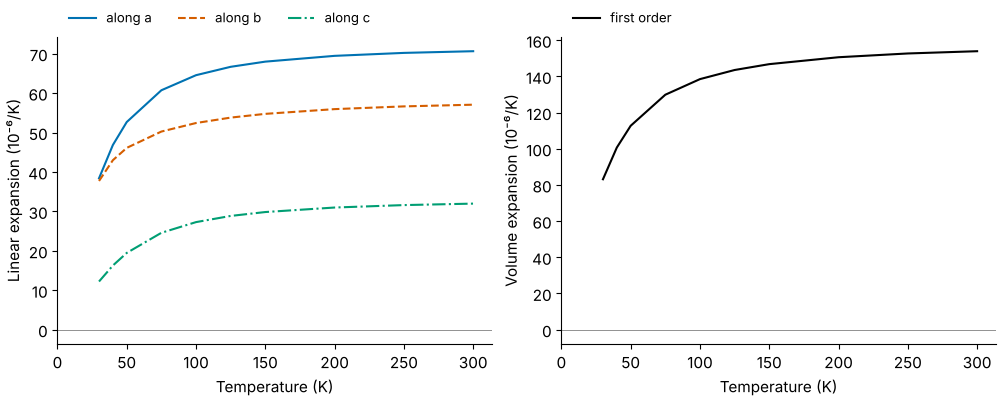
The coefficients of thermal expansion of S515, along the conventional cell's axes to first order (left) and of its volume (right). The first-order curves end before the strain from warming passes 1.7% in the mean or 3% in one direction.

#### The quasi-harmonic approximation over volume

At each of these volumes the cell's shape and the atoms were relaxed in the static potential, and the phonons were calculated again. Energies are in meV per atom, the static one being measured from the static minimum.

| Change (%) | Volume (Å³/atom) | Static energy | Static pressure (GPa) | Lowest mode (THz) | Mean (THz) | Phonons' free energy at 0 K | 300 K | 600 K | 900 K | In the fit |
| --- | --- | --- | --- | --- | --- | --- | --- | --- | --- | --- |
| −3.5 | 28.372 | 1.00 | 0.330 | 0.11i | 5.985 | 37.13 | −27.06 | −168.78 | −349.54 | yes |
| −2.0 | 28.813 | 0.31 | 0.175 | 0.12i | 5.949 | 36.91 | −28.12 | −170.86 | −352.65 | yes |
| −1.0 | 29.107 | 0.07 | 0.083 | 0.11i | 5.927 | 36.77 | −28.80 | −172.20 | −354.65 | yes |
| 0.0 | 29.401 | 0.00 | 0.000 | 0.12i | 5.906 | 36.64 | −29.51 | −173.60 | −356.74 | yes |
| 1.0 | 29.695 | 0.07 | −0.075 | 0.12i | 5.886 | 36.51 | −30.23 | −174.99 | −358.81 | yes |
| 2.0 | 29.989 | 0.27 | −0.141 | 0.13i | 5.867 | 36.40 | −30.81 | −176.09 | −360.41 | no |
| 3.5 | 30.430 | 0.78 | −0.226 | 0.15i | 5.841 | 36.24 | −31.41 | −177.12 | −361.81 | no |
| 5.0 | 30.871 | 1.50 | −0.294 | 0.20i | 5.821 | 36.11 | −32.10 | −178.40 | −363.68 | no |
| 7.0 | 31.459 | −1.97 | −0.455 | 0.15i | 5.799 | 35.98 | −32.93 | −180.29 | −366.72 | no |
| 9.5 | 32.194 | 0.26 | −0.509 | 0.17i | 5.770 | 35.80 | −34.31 | −183.01 | −370.77 | no |

Modes that are imaginary or under 0.1 THz are left out of the sums, and take their entropy with them. So the fit uses the longest run of volumes round the static one in which a real lowest mode keeps a third of its frequency, the share that is left out changes by under 0.05%, the cell relaxed, and the results lie on smooth curves.

The static energy is fitted by a third-order Birch–Murnaghan curve, which gives the calculated pressures within 0.01 GPa, and the phonons' free energy by a parabola, which misses it at 300 K by at most 0.010 meV per atom. Their sum F is least at the equilibrium volume. There B = V·∂²F/∂V², α = (∂s/∂V)/B with s the entropy, and Cp = Cv + T·V·B·α².

| T (K) | Volume (Å³/atom) | B (GPa) | α volume (10⁻⁶/K) | The same to first order | Cp (J/(K mol of atoms)) |
| --- | --- | --- | --- | --- | --- |
| 0 | 29.6600 | 7.6 | 0.0 | 0.0 | 0.000 |

By 30 K the least free energy has left the volumes in the fit, and no value is given.

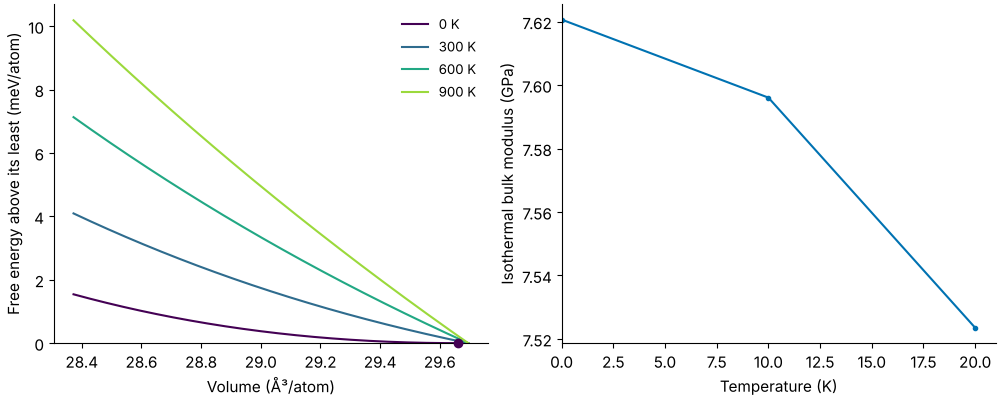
The fitted quasi-harmonic free energy of S515 against volume, each curve measured from its own lowest value, with a dot on each minimum that lies inside the range (left). The bulk modulus is the curvature at the minimum (right).

#### Error bars

The first-order calculation was repeated with a supercell of 672 atoms, a mesh of 6×6×4 and strains of ±1.0%. Its lowest mode is 0.31i THz. At 300 K the two runs give the following.

| Run | α along a (10⁻⁶/K) | along b | along c | α volume | γ = αBV/Cv | Static B (GPa) | Cp (J/(K mol of atoms)) | Entropy (J/(K mol of atoms)) |
| --- | --- | --- | --- | --- | --- | --- | --- | --- |
| Main | 70.62 | 57.05 | 31.97 | 153.93 | 0.96 | 7.86 | 23.41 | 37.39 |
| Repeated | 87.29 | 48.77 | 29.91 | 159.28 | 0.99 | 7.87 | 23.52 | 37.29 |

| Value | Source | Arithmetic | Change |
| --- | --- | --- | --- |
| Volume expansion, first order (10⁻⁶/K) | supercell, mesh and strain | 159.28 − 153.93 | 5.35 |
| Grüneisen parameter, αBV/Cv | supercell, mesh and strain | 0.99 − 0.96 | 0.03 |
| Cp (J/(K mol of atoms)) | supercell, mesh and strain | 23.52 − 23.41 | 0.11 |
| Cp (J/(K mol of atoms)) | the expansion's bar | 2 × 5.35/199.71 × 1.04, which is Cp − Cv; 199.71 is the sum of the principal expansions without their signs | 0.06 |
| Vibrational entropy (J/(K mol of atoms)) | supercell, mesh and strain | 37.29 − 37.39 | −0.10 |
| Static bulk modulus (GPa) | supercell, mesh and strain | 7.87 − 7.86 | 0.01 |

A value's bar is the root of the sum of the squares of its changes, and at least one in the last place that is printed.

### The polymorph's values

| At 300 K | Value | Error bar | The bar covers |
| --- | --- | --- | --- |
| Volume expansion, first order (10⁻⁶/K) | 153.9 | ±5.3 | supercell, mesh and strain |
| Grüneisen parameter, αBV/Cv | 0.96 | ±0.03 | supercell, mesh and strain |
| Cp (J/(K mol of atoms)) | 23.41 | ±0.13 | supercell, mesh and strain; the expansion's bar |
| Vibrational entropy (J/(K mol of atoms)) | 37.39 | ±0.10 | supercell, mesh and strain |
| Static bulk modulus (GPa) | 7.9 | ±0.1 | supercell, mesh and strain |
| Cp (J/(g K)) | 0.505 | ±0.003 | supercell, mesh and strain; the expansion's bar |
| Debye temperature of the hot limit, from the mean square frequency (K) | 480 | not calculated | nothing |

The linear expansion of S515 at 300 K, to first order and in 10⁻⁶/K, is:

| Run | Along a | Along b | Along c | Least principal value | Middle | Greatest |
| --- | --- | --- | --- | --- | --- | --- |
| Main | 70.6 | 57.1 | 32.0 | −22.9 | 67.1 | 109.8 |
| Repeated with other settings | 87.3 | 48.8 | 29.9 | −48.6 | 76.3 | 131.6 |

As a test, six supercells were drawn from the harmonic phonons' own distribution of displacements, with zero-point motion. This is the rms force that the harmonic constants miss in them, as a share of the whole, at the first of 100, 300 and 600 K where it passes 40%. The test's supercell is smaller than the phonons', and has harmonic constants of its own. A large share need not shift an element's mean frequency much.

| T (K) | All atoms of S515 | Al | Cl | Bi |
| --- | --- | --- | --- | --- |
| 300 | 43% | 34% | 48% | 48% |

No bar covers anharmonicity beyond the quasi-harmonic level or the functional's error. For S515 the route over volume gave too little to compare with, so the expansion's bar lacks the two theories' difference, which may be its largest part. With the force constants interpolated between the supercell's own wave vectors, S515 has imaginary modes down to 0.14i THz, which are left out of any sum that meets them. At q = (−1/12, −1/12, −1/6) in the conventional cell's reciprocal axes, interpolation gives 0.14i THz, and a supercell that holds that wave vector gives 0.15 THz. So that mode is an artefact of the interpolation. In S515 43% of the rms force at 300 K isn't harmonic, so its values at that temperature and above are rough. No separate long-range electric term is added to the phonons, so the splitting of longitudinal from transverse optical modes is missing at Γ and rough near it. Values above room temperature assume that the phase survives.

## Inelastic neutron scattering of polymorph S515

The phonons here are calculated in the learned interatomic potential that was used for the structure search.

A neutron that creates a phonon loses that phonon's energy, so the scattering at each momentum transfer Q maps the spectrum. For one mode of angular frequency ω and eigenvector e, the strength is |Σ b·exp(−Q·U·Q/2)·(Q·e)/√m|²·(n + 1)·ħ/(2ω). Σ runs over the primitive cell's N atoms, b is the natural element's coherent scattering length in pymatgen's table, U the atom's mean square displacement, m its mass and n the mode's occupation. The dynamical matrix is taken at Q with the atoms' positions in its phases, so e already holds the phase factor through which the atoms interfere. S(Q, E) is the sum of the strengths in an energy bin, averaged over the directions of Q, and divided by N and by the bin's width. Modes under 0.1 THz are left out.

### Polymorph S515

The phonons are the learned potential's, from a supercell of 1456 atoms. In each of 40 shells of Q, 0.25 1/Å thick, 100 vectors were drawn at random. The table gives S(Q, E) in thousandths of fm² per meV and atom, averaged over ranges of Q in 1/Å. Empty rows are skipped. Below the optical modes the scattering comes from few of the vectors, and is the least sure. Warming fills the low modes, but its thermal factor also weakens every one-phonon line, so the warm spectrum can lie under the cold one at high energies.

| Energy (meV) | 20 K, Q 0 to 2 | 20 K, Q 2 to 4 | 20 K, Q 4 to 6 | 20 K, Q 6 to 8 | 20 K, Q 8 to 10 | 300 K, Q 2 to 10 |
| --- | --- | --- | --- | --- | --- | --- |
| 0.0 to 2.0 | 33.0 | 394.5 | 869.0 | 1375.8 | 2018.4 | 1561.6 |
| 2.0 to 4.0 | 35.4 | 370.9 | 825.7 | 1358.9 | 1677.6 | 1040.6 |
| 4.0 to 6.0 | 35.5 | 316.1 | 746.0 | 1179.2 | 1527.4 | 627.1 |
| 6.0 to 7.9 | 26.2 | 214.6 | 498.8 | 817.9 | 1033.0 | 354.3 |
| 7.9 to 9.9 | 23.5 | 174.2 | 402.1 | 662.5 | 872.1 | 235.3 |
| 9.9 to 11.9 | 16.8 | 119.3 | 277.7 | 472.6 | 604.7 | 143.8 |
| 11.9 to 13.9 | 16.2 | 110.6 | 265.1 | 438.9 | 566.7 | 116.3 |
| 13.9 to 15.9 | 14.7 | 88.7 | 218.9 | 359.2 | 472.4 | 86.0 |
| 15.9 to 17.9 | 7.7 | 46.3 | 104.6 | 178.9 | 234.1 | 39.4 |
| 17.9 to 19.8 | 5.4 | 37.7 | 89.2 | 146.6 | 194.7 | 31.0 |
| 19.8 to 21.8 | 7.4 | 59.3 | 132.0 | 234.0 | 305.8 | 47.5 |
| 21.8 to 23.8 | 5.6 | 43.6 | 99.4 | 168.3 | 237.5 | 37.1 |
| 23.8 to 25.8 | 4.5 | 31.0 | 69.5 | 120.5 | 163.8 | 24.7 |
| 25.8 to 27.8 | 3.1 | 19.7 | 50.7 | 82.5 | 113.3 | 16.3 |
| 27.8 to 29.8 | 0.6 | 3.4 | 8.7 | 14.5 | 18.7 | 3.2 |
| 29.8 to 31.7 | 1.5 | 8.7 | 21.9 | 37.8 | 53.6 | 7.8 |
| 37.7 to 39.7 | 1.7 | 8.9 | 21.2 | 38.4 | 51.0 | 6.5 |
| 39.7 to 41.7 | 0.6 | 3.0 | 7.5 | 12.0 | 16.5 | 1.7 |
| 41.7 to 43.6 | 4.5 | 21.4 | 54.2 | 92.4 | 122.5 | 14.7 |
| 43.6 to 45.6 | 1.5 | 7.7 | 19.5 | 33.8 | 43.8 | 5.2 |
| 45.6 to 47.6 | 0.5 | 2.2 | 6.6 | 10.0 | 13.3 | 1.7 |
| 47.6 to 49.6 | 1.0 | 4.9 | 14.0 | 22.1 | 28.2 | 3.5 |
| 49.6 to 51.6 | 0.0 | 0.1 | 0.4 | 0.5 | 0.7 | 0.1 |
| 51.6 to 53.6 | 0.6 | 2.5 | 7.0 | 11.6 | 15.3 | 1.9 |
| 53.6 to 55.6 | 0.8 | 3.7 | 10.6 | 17.4 | 22.6 | 2.7 |
| 55.6 to 57.5 | 0.2 | 0.9 | 2.7 | 4.0 | 5.7 | 0.7 |
| 57.5 to 59.5 | 0.5 | 2.0 | 6.5 | 9.4 | 12.7 | 1.4 |
| 59.5 to 61.5 | 0.9 | 4.1 | 12.1 | 17.5 | 24.6 | 2.8 |
| 61.5 to 63.5 | 0.6 | 2.4 | 7.7 | 10.9 | 15.7 | 1.6 |
| 63.5 to 65.5 | 0.3 | 1.4 | 4.6 | 6.2 | 9.5 | 1.1 |
| 69.4 to 71.4 | 0.2 | 0.8 | 2.6 | 3.3 | 4.8 | 0.4 |
| 71.4 to 73.4 | 0.8 | 3.1 | 9.6 | 13.3 | 18.6 | 1.8 |
| 73.4 to 75.4 | 0.6 | 2.7 | 8.6 | 11.5 | 17.6 | 1.7 |
| 75.4 to 77.4 | 0.2 | 0.9 | 2.9 | 4.0 | 5.8 | 0.5 |

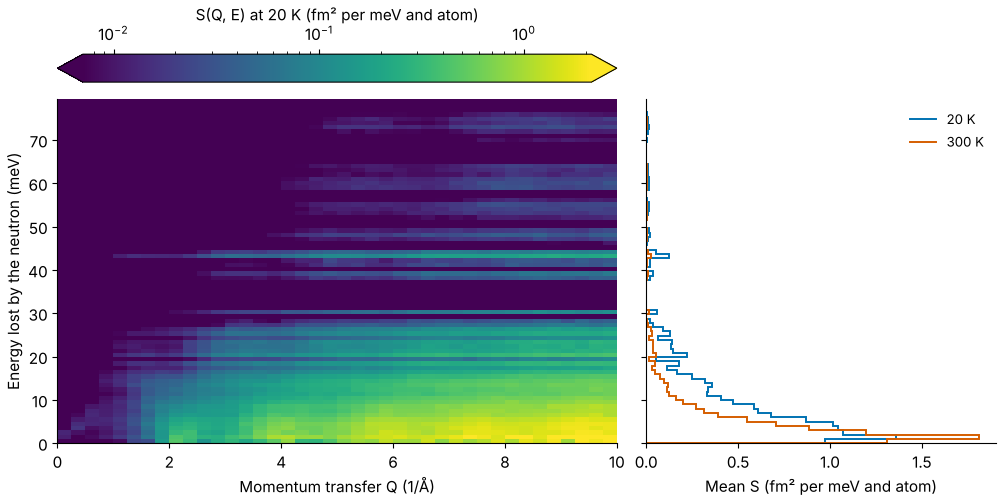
The coherent one-phonon scattering by a powder of S515 at 20 K (left, on a logarithmic scale), and its mean over Q from 2 to 10 1/Å at two temperatures (right). The speckle comes from sampling 100 vectors in each shell of Q.

These are the peaks of the mean spectrum at 20 K. A peak is a bin, 0.99 meV wide, that stands over three combined standard errors above the dip between it and any higher one. The search starts after the first bin that lies wholly above 0.1 THz, and at most the ten highest are listed. The spectrum is highest at 1.5 meV, with S = 1.3585 ±0.0298, but that bin doesn't pass this test, so the table omits it.

| Energy (meV) | THz | S (fm² per meV and atom) | Standard error of S over ten batches of directions |
| --- | --- | --- | --- |
| 13.4 | 3.24 | 0.3552 | ±0.0029 |
| 18.4 | 4.44 | 0.1784 | ±0.0010 |
| 20.3 | 4.92 | 0.2198 | ±0.0019 |
| 25.3 | 6.12 | 0.1279 | ±0.0017 |
| 30.3 | 7.32 | 0.0611 | ±0.0013 |
| 39.2 | 9.47 | 0.0370 | ±0.0004 |
| 43.2 | 10.43 | 0.1264 | ±0.0010 |
| 48.1 | 11.63 | 0.0221 | ±0.0003 |
| 60.0 | 14.51 | 0.0155 | ±0.0002 |
| 72.9 | 17.63 | 0.0144 | ±0.0003 |

### Limits

As a test, six supercells were drawn from the harmonic phonons' own distribution of displacements, with zero-point motion. This is the rms force that the harmonic constants miss in them, as a share of the whole, at the first of 100, 300 and 600 K where it passes 40%. The test's supercell is smaller than the phonons', and has harmonic constants of its own. A large share need not shift an element's mean frequency much.

| T (K) | All atoms of S515 | Al | Cl | Bi |
| --- | --- | --- | --- | --- |
| 300 | 43% | 34% | 48% | 48% |

The bars cover the sampling alone. Incoherent scattering, absorption, scattering by several phonons and the modes' widths are left out, as is which Q and E an instrument can reach. With the force constants interpolated between the supercell's own wave vectors, S515 has imaginary modes down to 0.14i THz, which are left out of any sum that meets them. At q = (−1/12, −1/12, −1/6) in the conventional cell's reciprocal axes, interpolation gives 0.14i THz, and a supercell that holds that wave vector gives 0.15 THz. So that mode is an artefact of the interpolation. In S515 43% of the rms force at 300 K isn't harmonic, so its values at that temperature and above are rough. No separate long-range electric term is added to the phonons, so the splitting of longitudinal from transverse optical modes is missing at Γ and rough near it.

## Powder patterns and thermal motion of polymorph S515

DFT here is VASP in r²SCAN+rVV10.

The phonons here are calculated in the learned interatomic potential that was used for the structure search.

A powder pattern is how a laboratory would recognise the phase. The lines' places follow from the cell by Bragg's law, λ = 2d sin θ, and their strengths from the structure factor F = Σ f·exp(−2π² g·U·g)·exp(2πi g·r), summed over the atoms. Here g is the reciprocal vector of length 1/d, r an atom's place, U its tensor of mean square displacements, and f its scattering strength. For X-rays f starts at the atomic number and falls with sin θ/λ, and for neutrons it's a fixed length, which doesn't grow with the atomic number. Both come from standard tables for neutral, natural atoms. The wavelength is set to λ = 1.5406 Å (copper Kα₁) throughout.

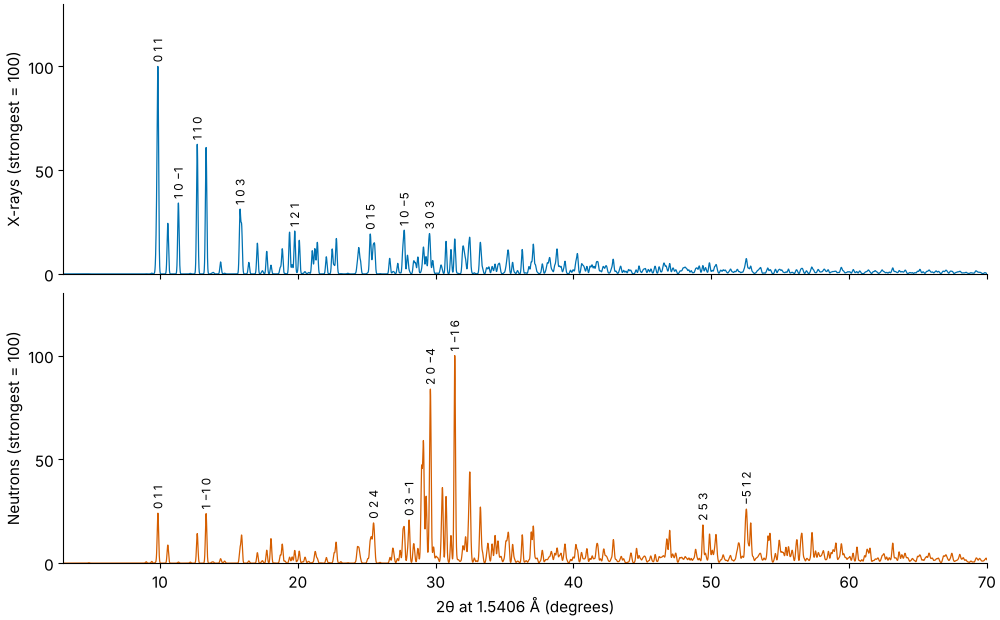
The calculated powder pattern of S515, for X-rays (top) and neutrons (bottom). Lines are given a full width of 0.12°, and some strong peaks are labelled, in the conventional cell of S515, by the reflection that adds the most at their top.

### Polymorph S515

DFT's static cell, in P1, has a = 9.370, b = 9.698 and c = 18.488 Å, with α = 86.3°, β = 79.5° and γ = 85.3°. The thermal strain comes from the learned potential's phonons in twelve strained cells. To first order it is the elastic compliance times Σ E·γ/V, where E is a mode's energy with its zero-point part, γ its Grüneisen tensor and V the volume. At 300 K that gives 2.18%, 1.79% and 1.02% along a, b and c. The cell then has a = 9.575, b = 9.872 and c = 18.678 Å, with α = 84.6°, β = 79.2° and γ = 86.2°, which is 4.9% larger in volume. The fractional coordinates are left as DFT's.

#### Thermal motion

An atom of mass m has U = Σ E·e·e*/(m·ω²), averaged over the mesh's wave vectors and summed over the branches, where E is a mode's energy with its zero-point part and e the atom's part of its eigenvector. These come from the learned potential's harmonic phonons, on a mesh of 8×8×4. A finite mesh misses a little of the longest waves' motion. At 300 K the distinct sites have the following, in Å², with B = 8π²U for the mean.

| Element and Wyckoff letter | x | y | z | Least U | Middle | Greatest | Mean U | B |
| --- | --- | --- | --- | --- | --- | --- | --- | --- |
| Al a | 0.2266 | 0.7853 | 0.8667 | 0.0329 | 0.0400 | 0.0675 | 0.0468 | 3.69 |
| Al a | 0.3415 | 0.7006 | 0.5283 | 0.0333 | 0.0456 | 0.0496 | 0.0428 | 3.38 |
| Al a | 0.8254 | 0.7131 | 0.9260 | 0.0320 | 0.0354 | 0.0415 | 0.0363 | 2.86 |
| Al a | 0.8887 | 0.1877 | 0.6976 | 0.0314 | 0.0374 | 0.0722 | 0.0470 | 3.71 |
| Al a | 0.5497 | 0.9237 | 0.6367 | 0.0367 | 0.0393 | 0.0538 | 0.0433 | 3.42 |
| Al a | 0.7334 | 0.2428 | 0.3538 | 0.0311 | 0.0353 | 0.0392 | 0.0352 | 2.78 |
| Al a | 0.9396 | 0.1608 | 0.0309 | 0.0279 | 0.0400 | 0.0652 | 0.0443 | 3.50 |
| Al a | 0.3189 | 0.2193 | 0.4255 | 0.0331 | 0.0354 | 0.0419 | 0.0368 | 2.91 |
| Al a | 0.3825 | 0.6887 | 0.2067 | 0.0294 | 0.0375 | 0.0638 | 0.0436 | 3.44 |
| Al a | 0.0596 | 0.4210 | 0.1333 | 0.0347 | 0.0390 | 0.0621 | 0.0453 | 3.57 |
| Cl a | 0.5761 | 0.8129 | 0.7364 | 0.0387 | 0.0448 | 0.0814 | 0.0550 | 4.34 |
| Cl a | 0.1241 | 0.7381 | 0.5047 | 0.0380 | 0.0431 | 0.0658 | 0.0490 | 3.87 |
| Cl a | 0.3347 | 0.3213 | 0.8262 | 0.0328 | 0.0679 | 0.1080 | 0.0696 | 5.49 |
| Cl a | 0.3372 | 0.8586 | 0.6123 | 0.0373 | 0.0475 | 0.0690 | 0.0512 | 4.05 |
| Cl a | 0.2011 | 0.1639 | 0.5315 | 0.0306 | 0.0545 | 0.0893 | 0.0581 | 4.59 |
| Cl a | 0.1944 | 0.0008 | 0.8289 | 0.0466 | 0.0500 | 0.1030 | 0.0665 | 5.25 |
| Cl a | 0.0430 | 0.7444 | 0.9603 | 0.0323 | 0.0386 | 0.0865 | 0.0524 | 4.14 |
| Cl a | 0.2220 | 0.6513 | 0.7841 | 0.0439 | 0.0606 | 0.1348 | 0.0798 | 6.30 |
| Cl a | 0.9022 | 0.2334 | 0.9276 | 0.0497 | 0.0798 | 0.2529 | 0.1275 | 10.06 |
| Cl a | 0.3414 | 0.5047 | 0.5896 | 0.0410 | 0.0452 | 0.1011 | 0.0624 | 4.93 |
| Cl a | 0.0730 | 0.3014 | 0.7042 | 0.0320 | 0.0401 | 0.0844 | 0.0522 | 4.12 |
| Cl a | 0.7583 | 0.9206 | 0.8949 | 0.0328 | 0.0541 | 0.0638 | 0.0502 | 3.96 |
| Cl a | 0.9253 | 0.9728 | 0.6984 | 0.0507 | 0.0853 | 0.1179 | 0.0846 | 6.68 |
| Cl a | 0.8468 | 0.5705 | 0.8455 | 0.0341 | 0.0829 | 0.1260 | 0.0810 | 6.40 |
| Cl a | 0.8776 | 0.6117 | 0.6568 | 0.0315 | 0.0658 | 0.1250 | 0.0741 | 5.85 |
| Cl a | 0.7115 | 0.9107 | 0.5438 | 0.0397 | 0.0630 | 0.0972 | 0.0666 | 5.26 |
| Cl a | 0.4953 | 0.1611 | 0.9626 | 0.0313 | 0.0388 | 0.2051 | 0.0917 | 7.24 |
| Cl a | 0.8227 | 0.2726 | 0.5951 | 0.0303 | 0.0322 | 0.1129 | 0.0585 | 4.62 |
| Cl a | 0.7135 | 0.2591 | 0.7852 | 0.0386 | 0.0446 | 0.0907 | 0.0579 | 4.57 |
| Cl a | 0.4099 | 0.7811 | 0.9206 | 0.0342 | 0.0469 | 0.2066 | 0.0959 | 7.57 |
| Cl a | 0.4803 | 0.1345 | 0.6678 | 0.0383 | 0.0420 | 0.0789 | 0.0530 | 4.19 |
| Cl a | 0.0965 | 0.3025 | 0.2291 | 0.0393 | 0.0498 | 0.0739 | 0.0544 | 4.29 |
| Cl a | 0.8597 | 0.3364 | 0.1054 | 0.0397 | 0.0695 | 0.0955 | 0.0682 | 5.39 |
| Cl a | 0.8435 | 0.8007 | 0.3307 | 0.0347 | 0.0512 | 0.0717 | 0.0525 | 4.15 |
| Cl a | 0.1498 | 0.0862 | 0.0437 | 0.0337 | 0.0714 | 0.5000 | 0.2017 | 15.92 |
| Cl a | 0.6994 | 0.6545 | 0.0302 | 0.0312 | 0.0656 | 0.0699 | 0.0556 | 4.39 |
| Cl a | 0.7159 | 0.4620 | 0.3136 | 0.0332 | 0.0388 | 0.0644 | 0.0454 | 3.59 |
| Cl a | 0.5463 | 0.2343 | 0.4503 | 0.0333 | 0.0361 | 0.0759 | 0.0485 | 3.83 |
| Cl a | 0.7016 | 0.1198 | 0.2711 | 0.0344 | 0.0624 | 0.0756 | 0.0575 | 4.54 |
| Cl a | 0.5043 | 0.7255 | 0.4371 | 0.0402 | 0.0718 | 0.1320 | 0.0813 | 6.42 |
| Cl a | 0.8093 | 0.9924 | 0.0848 | 0.0393 | 0.0566 | 0.0931 | 0.0630 | 4.98 |
| Cl a | 0.5725 | 0.8016 | 0.2041 | 0.0347 | 0.0372 | 0.0837 | 0.0519 | 4.09 |
| Cl a | 0.2500 | 0.4321 | 0.4009 | 0.0313 | 0.0507 | 0.0562 | 0.0461 | 3.64 |
| Cl a | 0.4282 | 0.4750 | 0.2004 | 0.0469 | 0.0842 | 0.1003 | 0.0771 | 6.09 |
| Cl a | 0.3226 | 0.0797 | 0.3449 | 0.0408 | 0.0658 | 0.1100 | 0.0722 | 5.70 |
| Cl a | 0.4322 | 0.1305 | 0.1487 | 0.0341 | 0.0679 | 0.1038 | 0.0686 | 5.42 |
| Cl a | 0.2184 | 0.4401 | 0.0393 | 0.0391 | 0.0637 | 0.1269 | 0.0766 | 6.05 |
| Cl a | 0.8528 | 0.5486 | 0.4711 | 0.0280 | 0.0400 | 0.0745 | 0.0475 | 3.75 |
| Cl a | 0.2966 | 0.7822 | 0.1114 | 0.0311 | 0.0488 | 0.1323 | 0.0707 | 5.58 |
| Cl a | 0.2200 | 0.7430 | 0.3018 | 0.0356 | 0.0473 | 0.0632 | 0.0487 | 3.85 |
| Cl a | 0.9177 | 0.2036 | 0.4038 | 0.0314 | 0.0518 | 0.0962 | 0.0598 | 4.72 |
| Cl a | 0.9715 | 0.6237 | 0.1721 | 0.0356 | 0.0372 | 0.0710 | 0.0479 | 3.78 |
| Bi a | 0.4748 | 0.1001 | 0.8265 | 0.0305 | 0.0405 | 0.0487 | 0.0399 | 3.15 |
| Bi a | 0.0308 | 0.4683 | 0.5669 | 0.0293 | 0.0340 | 0.0443 | 0.0359 | 2.83 |
| Bi a | 0.9712 | 0.5732 | 0.3268 | 0.0311 | 0.0341 | 0.0362 | 0.0338 | 2.67 |
| Bi a | 0.5315 | 0.9524 | 0.0642 | 0.0290 | 0.0355 | 0.0672 | 0.0439 | 3.47 |

| T (K) | Mean U of Al | Mean U of Cl | Mean U of Bi |
| --- | --- | --- | --- |
| 0 | 0.0039 | 0.0057 | 0.0020 |
| 100 | 0.0150 | 0.0234 | 0.0130 |
| 200 | 0.0284 | 0.0453 | 0.0256 |
| 300 | 0.0421 | 0.0674 | 0.0384 |
| 400 | 0.0559 | 0.0897 | 0.0511 |
| 600 | 0.0836 | 0.1343 | 0.0767 |
| 900 | 0.1252 | 0.2013 | 0.1150 |

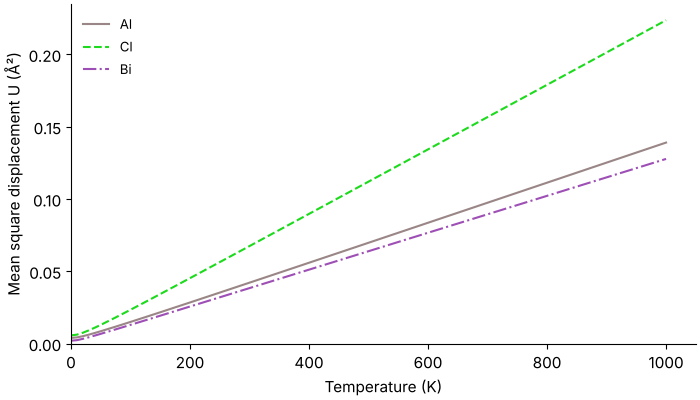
The harmonic mean square displacement along one direction in S515, averaged over directions and over each element's atoms. What remains at 0 K is zero-point motion.

#### The strongest X-ray line, worked through

For 0 1 1, d = 8.9677 Å, so 2θ = 9.86° and sin θ/λ = 0.0558 per Å. Each element's sum is over its atoms in the calculated cell of 56, and holds their phases and thermal factors.

| Element | f (electrons) | Sum, real part | Imaginary part |
| --- | --- | --- | --- |
| Al | 12.32 | −2.470 | −2.957 |
| Cl | 16.40 | 0.990 | −2.092 |
| Bi | 81.42 | 3.638 | −0.703 |

Adding f times each sum gives |F| = 309.7 electrons. The line's strength is |F|² times the number of equivalent reflections, 2, times the Lorentz and polarisation factor (1 + cos²2θ)/(sin²θ·cos θ) = 268.1. Neutrons have the same form without the factor 1 + cos²2θ.

#### Lines

From 2θ = 3.1° to 70°, 511 distinct reflections reach 1% of the strongest for X-rays or for neutrons. These are the 150 strongest. Reflections that overlap are listed apart.

| h k l | d (Å) | 2θ (°) | Equivalents | X-ray F (electrons) | X-ray strength (strongest = 100) | Neutron F (fm) | Neutron strength (strongest = 100) |
| --- | --- | --- | --- | --- | --- | --- | --- |
| 1 0 1 | 9.0547 | 9.76 | 2 | 145.0 | 22.3 | 6.6 | 0.6 |
| 0 1 1 | 8.9677 | 9.86 | 2 | 309.7 | 100.0 | 48.3 | 33.0 |
| 0 1 −1 | 8.3604 | 10.57 | 2 | 167.7 | 25.4 | 31.3 | 12.0 |
| 1 0 −1 | 7.7961 | 11.34 | 2 | 213.0 | 35.6 | 8.2 | 0.7 |
| 1 1 0 | 6.9596 | 12.71 | 2 | 322.0 | 64.7 | 47.6 | 19.3 |
| 1 −1 0 | 6.6260 | 13.35 | 2 | 335.6 | 63.5 | 65.2 | 32.9 |
| 1 1 2 | 6.1444 | 14.40 | 2 | 111.3 | 6.0 | 20.9 | 2.9 |
| 1 0 3 | 5.6007 | 15.81 | 2 | 278.0 | 30.9 | 40.9 | 9.3 |
| 1 −1 2 | 5.5588 | 15.93 | 2 | 241.9 | 23.0 | 57.5 | 18.0 |
| 0 1 3 | 5.3837 | 16.45 | 2 | 125.5 | 5.8 | 16.9 | 1.5 |
| −1 1 2 | 5.1896 | 17.07 | 2 | 212.6 | 15.4 | 38.2 | 7.0 |
| 0 1 −3 | 4.9927 | 17.75 | 2 | 189.6 | 11.3 | 44.1 | 8.6 |
| 0 2 0 | 4.9080 | 18.06 | 2 | 120.2 | 4.4 | 61.7 | 16.3 |
| 1 0 −3 | 4.7326 | 18.73 | 2 | 105.6 | 3.1 | 35.8 | 5.1 |
| 2 0 0 | 4.6968 | 18.88 | 2 | 213.1 | 12.6 | 56.6 | 12.5 |
| 0 0 4 | 4.5702 | 19.41 | 2 | 282.8 | 21.0 | 32.7 | 4.0 |
| 2 0 2 | 4.5273 | 19.59 | 2 | 133.9 | 4.6 | 33.8 | 4.1 |
| 1 2 1 | 4.4852 | 19.78 | 2 | 210.1 | 11.1 | 19.4 | 1.4 |
| 0 2 2 | 4.4838 | 19.78 | 2 | 203.5 | 10.4 | 44.5 | 7.1 |
| 2 1 1 | 4.4117 | 20.11 | 2 | 263.3 | 16.9 | 47.9 | 7.9 |
| 1 1 4 | 4.2157 | 21.06 | 2 | 229.4 | 11.7 | 11.7 | 0.4 |
| 0 2 −2 | 4.1802 | 21.24 | 2 | 231.5 | 11.7 | 37.5 | 4.4 |
| −1 2 1 | 4.1442 | 21.42 | 2 | 270.6 | 15.7 | 30.4 | 2.8 |
| 2 1 −1 | 4.0238 | 22.07 | 2 | 206.7 | 8.6 | 33.6 | 3.3 |
| −2 1 1 | 3.9481 | 22.50 | 2 | 254.0 | 12.5 | 8.9 | 0.2 |
| 2 1 3 | 3.9243 | 22.64 | 2 | 146.5 | 4.1 | 48.5 | 6.5 |
| 1 2 3 | 3.9029 | 22.77 | 2 | 98.6 | 1.8 | 51.0 | 7.1 |
| 1 −1 4 | 3.8959 | 22.81 | 2 | 287.3 | 15.5 | 35.3 | 3.4 |
| 2 −1 3 | 3.6561 | 24.33 | 2 | 172.0 | 4.9 | 63.3 | 9.6 |
| −1 1 4 | 3.6413 | 24.43 | 2 | 219.7 | 7.9 | 44.9 | 4.8 |
| 1 0 5 | 3.6394 | 24.44 | 2 | 166.4 | 4.5 | 40.8 | 3.9 |
| 2 0 4 | 3.6230 | 24.55 | 2 | 195.2 | 6.1 | 22.3 | 1.2 |
| 0 1 5 | 3.5244 | 25.25 | 2 | 310.7 | 14.6 | 69.8 | 10.9 |
| 1 1 −4 | 3.5184 | 25.29 | 2 | 198.5 | 6.0 | 23.4 | 1.2 |
| 1 −2 3 | 3.5106 | 25.35 | 2 | 148.4 | 3.3 | 79.6 | 14.0 |
| 0 2 4 | 3.4942 | 25.47 | 2 | 285.2 | 12.1 | 89.4 | 17.5 |
| 2 2 2 | 3.4859 | 25.53 | 2 | 89.0 | 1.2 | 73.6 | 11.8 |
| 2 2 0 | 3.4798 | 25.58 | 2 | 270.9 | 10.8 | 16.5 | 0.6 |
| 1 2 4 | 3.4796 | 25.58 | 2 | 56.6 | 0.5 | 50.2 | 5.5 |
| 1 2 −3 | 3.3399 | 26.67 | 2 | 227.9 | 7.0 | 16.6 | 0.6 |
| 2 −2 0 | 3.3130 | 26.89 | 2 | 75.2 | 0.8 | 65.7 | 8.5 |
| −2 1 3 | 3.2490 | 27.43 | 2 | 63.6 | 0.5 | 66.9 | 8.5 |
| 2 1 −3 | 3.2261 | 27.63 | 2 | 302.3 | 11.5 | 99.0 | 18.4 |
| 1 0 −5 | 3.2144 | 27.73 | 2 | 330.0 | 13.5 | 84.4 | 13.3 |
| 0 2 −4 | 3.2128 | 27.74 | 2 | 238.3 | 7.1 | 62.8 | 7.3 |
| 2 −2 2 | 3.1894 | 27.95 | 2 | 246.0 | 7.4 | 42.6 | 3.3 |
| 0 3 −1 | 3.1749 | 28.08 | 2 | 98.3 | 1.2 | 121.6 | 26.9 |
| 1 3 0 | 3.1382 | 28.42 | 2 | 223.6 | 5.9 | 71.2 | 9.0 |
| 2 1 5 | 3.1246 | 28.54 | 2 | 211.2 | 5.2 | 6.3 | 0.1 |
| 1 3 2 | 3.1062 | 28.72 | 2 | 257.0 | 7.6 | 58.1 | 5.9 |
| 1 2 5 | 3.0784 | 28.98 | 2 | 89.3 | 0.9 | 177.8 | 54.1 |
| 2 2 4 | 3.0722 | 29.04 | 2 | 137.2 | 2.1 | 87.2 | 13.0 |
| 3 1 2 | 3.0642 | 29.12 | 2 | 305.1 | 10.4 | 194.1 | 64.0 |
| 2 2 −2 | 3.0598 | 29.16 | 2 | 156.3 | 2.7 | 79.5 | 10.7 |
| −2 2 2 | 3.0451 | 29.31 | 2 | 201.9 | 4.5 | 24.2 | 1.0 |
| 1 −3 0 | 3.0438 | 29.32 | 2 | 184.1 | 3.7 | 160.4 | 43.1 |
| 3 1 0 | 3.0265 | 29.49 | 2 | 309.8 | 10.5 | 60.8 | 6.1 |
| 3 0 3 | 3.0182 | 29.57 | 2 | 345.1 | 12.9 | 107.3 | 19.0 |
| 1 1 6 | 3.0153 | 29.60 | 2 | 192.8 | 4.0 | 105.4 | 18.3 |
| 2 0 −4 | 3.0119 | 29.64 | 2 | 106.2 | 1.2 | 231.8 | 88.3 |
| 3 0 −1 | 2.9965 | 29.79 | 2 | 231.2 | 5.7 | 15.9 | 0.4 |
| 0 3 3 | 2.9892 | 29.87 | 2 | 57.6 | 0.4 | 71.7 | 8.3 |
| 2 −1 5 | 2.9355 | 30.43 | 2 | 168.8 | 2.9 | 93.0 | 13.5 |
| 3 −1 2 | 2.9280 | 30.51 | 2 | 83.8 | 0.7 | 171.4 | 45.7 |
| −1 3 2 | 2.9044 | 30.76 | 2 | 403.1 | 16.2 | 168.1 | 43.3 |
| 1 −3 2 | 2.8717 | 31.12 | 2 | 354.6 | 12.2 | 110.4 | 18.3 |
| 1 −1 6 | 2.8473 | 31.39 | 2 | 405.4 | 15.7 | 260.5 | 100.0 |
| 1 3 −2 | 2.8469 | 31.40 | 2 | 136.2 | 1.8 | 156.8 | 36.2 |
| 3 1 4 | 2.7976 | 31.97 | 2 | 316.0 | 9.2 | 68.2 | 6.6 |
| 2 3 1 | 2.7921 | 32.03 | 2 | 265.8 | 6.5 | 58.4 | 4.8 |
| 0 3 −3 | 2.7868 | 32.09 | 2 | 259.6 | 6.1 | 37.4 | 2.0 |
| 2 −2 4 | 2.7794 | 32.18 | 2 | 243.8 | 5.4 | 105.3 | 15.6 |
| −1 2 5 | 2.7622 | 32.39 | 2 | 346.7 | 10.7 | 120.4 | 20.2 |
| 3 2 1 | 2.7539 | 32.49 | 2 | 424.5 | 16.0 | 197.6 | 54.0 |
| 2 3 0 | 2.7488 | 32.55 | 2 | 109.2 | 1.1 | 59.6 | 4.9 |
| −1 1 6 | 2.6953 | 33.21 | 2 | 262.1 | 5.8 | 84.8 | 9.5 |
| 0 2 6 | 2.6919 | 33.26 | 2 | 325.1 | 8.9 | 132.4 | 23.2 |
| −3 1 2 | 2.6877 | 33.31 | 2 | 220.6 | 4.1 | 65.8 | 5.7 |
| 3 2 3 | 2.6795 | 33.41 | 2 | 174.1 | 2.5 | 70.0 | 6.4 |
| 2 3 −1 | 2.6500 | 33.80 | 2 | 118.0 | 1.1 | 94.8 | 11.6 |
| 3 0 5 | 2.6272 | 34.10 | 2 | 205.3 | 3.4 | 96.4 | 11.8 |
| 2 −3 1 | 2.6111 | 34.32 | 2 | 247.3 | 4.8 | 109.7 | 15.0 |
| −2 2 4 | 2.5948 | 34.54 | 2 | 174.6 | 2.4 | 98.9 | 12.1 |
| −1 3 4 | 2.5558 | 35.08 | 2 | 114.9 | 1.0 | 79.4 | 7.6 |
| 2 2 6 | 2.5521 | 35.14 | 2 | 187.4 | 2.6 | 79.1 | 7.5 |
| 2 1 −5 | 2.5454 | 35.23 | 2 | 275.9 | 5.7 | 84.1 | 8.4 |
| 2 2 −4 | 2.5402 | 35.30 | 2 | 329.4 | 8.0 | 114.0 | 15.4 |
| −3 2 1 | 2.5205 | 35.59 | 2 | 281.9 | 5.8 | 101.7 | 12.1 |
| 3 −2 3 | 2.4746 | 36.27 | 2 | 287.5 | 5.8 | 74.8 | 6.3 |
| 0 1 −7 | 2.4727 | 36.30 | 2 | 309.4 | 6.7 | 105.6 | 12.6 |
| 1 3 −4 | 2.4313 | 36.94 | 2 | 286.0 | 5.5 | 133.3 | 19.4 |
| 1 4 1 | 2.4236 | 37.06 | 2 | 251.2 | 4.2 | 70.2 | 5.4 |
| 0 4 2 | 2.4215 | 37.10 | 2 | 296.6 | 5.8 | 109.8 | 13.0 |
| 3 2 5 | 2.4208 | 37.11 | 2 | 293.2 | 5.7 | 80.4 | 7.0 |
| 2 3 5 | 2.4124 | 37.24 | 2 | 258.9 | 4.4 | 49.1 | 2.6 |
| −2 3 3 | 2.3809 | 37.75 | 2 | 237.1 | 3.6 | 81.0 | 6.9 |
| 2 −2 6 | 2.3279 | 38.65 | 2 | 247.3 | 3.7 | 73.2 | 5.4 |
| 3 2 −3 | 2.3013 | 39.11 | 2 | 243.0 | 3.5 | 76.2 | 5.7 |
| 4 −1 1 | 2.2859 | 39.39 | 2 | 130.5 | 1.0 | 69.8 | 4.7 |
| 0 0 8 | 2.2851 | 39.40 | 2 | 298.3 | 5.2 | 87.0 | 7.3 |
| 2 4 2 | 2.2426 | 40.18 | 2 | 301.8 | 5.1 | 108.0 | 10.9 |
| 2 0 8 | 2.2206 | 40.59 | 2 | 282.4 | 4.3 | 81.2 | 6.1 |
| −4 1 1 | 2.2004 | 40.98 | 2 | 260.5 | 3.6 | 97.9 | 8.7 |
| 1 −4 3 | 2.1646 | 41.69 | 2 | 217.3 | 2.4 | 93.1 | 7.6 |
| 4 2 0 | 2.1601 | 41.78 | 2 | 303.2 | 4.7 | 98.7 | 8.5 |
| 1 2 −7 | 2.1066 | 42.90 | 2 | 323.9 | 5.0 | 114.6 | 11.0 |
| 3 2 7 | 2.1038 | 42.96 | 2 | 131.5 | 0.8 | 76.4 | 4.9 |
| 2 3 −5 | 2.0308 | 44.58 | 2 | 65.2 | 0.2 | 81.2 | 5.1 |
| −4 2 2 | 1.9741 | 45.93 | 2 | 248.9 | 2.5 | 84.9 | 5.3 |
| 3 −2 7 | 1.9428 | 46.72 | 2 | 270.1 | 2.9 | 82.4 | 4.9 |
| 2 −4 4 | 1.9399 | 46.79 | 2 | 186.0 | 1.4 | 132.1 | 12.5 |
| −3 3 4 | 1.9347 | 46.93 | 2 | 57.9 | 0.1 | 91.4 | 6.0 |
| 4 1 7 | 1.9319 | 47.00 | 2 | 337.8 | 4.5 | 159.2 | 18.1 |
| 5 1 0 | 1.8622 | 48.87 | 2 | 225.2 | 1.8 | 93.6 | 5.8 |
| 2 5 3 | 1.8435 | 49.40 | 2 | 318.3 | 3.5 | 184.7 | 22.3 |
| 0 4 −6 | 1.8373 | 49.58 | 2 | 261.3 | 2.4 | 84.7 | 4.7 |
| −1 2 9 | 1.8268 | 49.88 | 2 | 324.0 | 3.6 | 150.8 | 14.7 |
| 3 3 8 | 1.8143 | 50.25 | 2 | 188.7 | 1.2 | 84.8 | 4.6 |
| 4 0 8 | 1.8115 | 50.33 | 2 | 52.6 | 0.1 | 106.5 | 7.2 |
| 3 2 9 | 1.8102 | 50.37 | 2 | 296.1 | 2.9 | 107.7 | 7.4 |
| 0 2 10 | 1.7622 | 51.84 | 2 | 179.3 | 1.0 | 94.7 | 5.4 |
| 5 1 −2 | 1.7582 | 51.97 | 2 | 54.4 | 0.1 | 120.9 | 8.8 |
| 2 −4 6 | 1.7553 | 52.06 | 2 | 181.2 | 1.0 | 120.4 | 8.7 |
| 4 3 7 | 1.7425 | 52.47 | 2 | 136.0 | 0.6 | 135.7 | 10.9 |
| −5 1 2 | 1.7397 | 52.56 | 2 | 324.1 | 3.2 | 148.1 | 13.0 |
| −2 4 6 | 1.7389 | 52.59 | 2 | 207.4 | 1.3 | 126.1 | 9.4 |
| 1 5 6 | 1.7346 | 52.73 | 2 | 252.9 | 1.9 | 107.9 | 6.8 |
| 4 −3 5 | 1.7308 | 52.85 | 2 | 249.2 | 1.9 | 121.7 | 8.7 |
| −1 1 10 | 1.7305 | 52.86 | 2 | 145.8 | 0.6 | 109.3 | 7.0 |
| −3 3 6 | 1.7299 | 52.88 | 2 | 208.5 | 1.3 | 125.4 | 9.2 |
| 3 3 −6 | 1.6935 | 54.11 | 2 | 205.1 | 1.2 | 124.1 | 8.7 |
| 3 5 4 | 1.6925 | 54.15 | 2 | 127.0 | 0.5 | 102.5 | 5.9 |
| 1 1 −10 | 1.6891 | 54.27 | 2 | 192.6 | 1.0 | 159.0 | 14.2 |
| 0 5 −5 | 1.6721 | 54.86 | 2 | 219.2 | 1.3 | 89.9 | 4.5 |
| 2 1 11 | 1.6701 | 54.93 | 2 | 68.1 | 0.1 | 125.9 | 8.7 |
| 0 1 11 | 1.6617 | 55.23 | 2 | 106.4 | 0.3 | 92.4 | 4.7 |
| 4 −4 0 | 1.6565 | 55.42 | 2 | 154.1 | 0.6 | 112.8 | 6.9 |
| 5 −2 5 | 1.6519 | 55.59 | 2 | 190.3 | 1.0 | 91.4 | 4.5 |
| 0 6 2 | 1.6344 | 56.24 | 2 | 177.9 | 0.8 | 115.8 | 7.1 |
| 3 −5 0 | 1.6277 | 56.49 | 2 | 231.9 | 1.4 | 136.6 | 9.8 |
| 5 2 −3 | 1.6251 | 56.59 | 2 | 80.4 | 0.2 | 142.0 | 10.6 |
| 0 4 −8 | 1.6064 | 57.31 | 2 | 199.2 | 1.0 | 156.0 | 12.5 |
| −1 6 1 | 1.5995 | 57.58 | 2 | 94.7 | 0.2 | 103.4 | 5.5 |
| 6 1 3 | 1.5855 | 58.13 | 2 | 81.1 | 0.2 | 94.4 | 4.5 |
| 1 5 8 | 1.5762 | 58.51 | 2 | 127.7 | 0.4 | 112.4 | 6.3 |
| 6 0 4 | 1.5718 | 58.69 | 2 | 175.5 | 0.7 | 105.3 | 5.5 |
| 1 6 −3 | 1.5272 | 60.58 | 2 | 82.6 | 0.1 | 120.5 | 6.9 |
| 4 0 −8 | 1.5060 | 61.53 | 2 | 186.2 | 0.7 | 138.6 | 8.9 |
| 6 3 3 | 1.4706 | 63.18 | 2 | 176.4 | 0.6 | 118.7 | 6.3 |
| 3 −3 10 | 1.4610 | 63.64 | 2 | 237.2 | 1.1 | 107.2 | 5.1 |

### Limits

As a test, six supercells were drawn from the harmonic phonons' own distribution of displacements, with zero-point motion. This is the rms force that the harmonic constants miss in them, as a share of the whole, at the first of 100, 300 and 600 K where it passes 40%. The test's supercell is smaller than the phonons', and has harmonic constants of its own. A large share need not shift an element's mean frequency much.

| T (K) | All atoms of S515 | Al | Cl | Bi |
| --- | --- | --- | --- | --- |
| 300 | 43% | 34% | 48% | 48% |

Texture, absorption, anomalous scattering and diffuse scattering are left out. With the force constants interpolated between the supercell's own wave vectors, S515 has imaginary modes down to 0.14i THz, which are left out of any sum that meets them. At q = (−1/12, −1/12, −1/6) in the conventional cell's reciprocal axes, interpolation gives 0.14i THz, and a supercell that holds that wave vector gives 0.15 THz. So that mode is an artefact of the interpolation. In S515 43% of the rms force at 300 K isn't harmonic, so its values at that temperature and above are rough. No separate long-range electric term is added to the phonons, so the splitting of longitudinal from transverse optical modes is missing at Γ and rough near it.

## Local structure and the atoms' vibrations of polymorph S515

The phonons here are calculated in the learned interatomic potential that was used for the structure search.

Total scattering and X-ray absorption fine structure see distances between atoms, blurred by vibration. Neighbours tend to move together, so the blur is less than their separate motions would give. For two atoms joined by the unit vector d, the mean square relative displacement is σ² = d·U₁·d + d·U₂·d − 2⟨(d·u₁)(d·u₂)⟩, where U is an atom's own mean square displacement and the last term is summed over all the phonons with their phases.

### Polymorph S515

The phonons are the learned potential's, from a supercell of 1456 atoms and a mesh of 8×8×4 wave vectors. Distances are those of its static structure, with no thermal expansion.

#### Near contacts

Each row is a set of contacts that symmetry makes equal, in the first shell of its two elements. Two elements are listed if their shortest distance is within 1.25 times the larger of their nearest-neighbour distances. A shell ends at the widest gap in their distances that begins within 1.35 times the shortest. σ² is in Å². The last column is the share of the two atoms' separate motion at 300 K that their moving together removes.

| Pair | Length (Å) | In the primitive cell | σ² at 20 K | σ² at 100 K | σ² at 200 K | σ² at 300 K | σ² at 450 K | σ² at 600 K | Correlation |
| --- | --- | --- | --- | --- | --- | --- | --- | --- | --- |
| Al–Cl | 2.065 | 1 | 0.0019 | 0.0020 | 0.0020 | 0.0023 | 0.0028 | 0.0034 | 97% |
| Al–Cl | 2.065 | 1 | 0.0020 | 0.0020 | 0.0021 | 0.0023 | 0.0028 | 0.0034 | 98% |
| Al–Cl | 2.067 | 1 | 0.0020 | 0.0020 | 0.0021 | 0.0023 | 0.0028 | 0.0034 | 97% |
| Al–Cl | 2.068 | 1 | 0.0020 | 0.0020 | 0.0021 | 0.0023 | 0.0028 | 0.0035 | 97% |
| Al–Cl | 2.069 | 1 | 0.0020 | 0.0020 | 0.0021 | 0.0023 | 0.0028 | 0.0035 | 97% |
| Al–Cl | 2.070 | 1 | 0.0020 | 0.0020 | 0.0021 | 0.0023 | 0.0029 | 0.0035 | 98% |
| Al–Cl | 2.071 | 1 | 0.0020 | 0.0020 | 0.0021 | 0.0023 | 0.0029 | 0.0035 | 97% |
| Al–Cl | 2.074 | 1 | 0.0020 | 0.0020 | 0.0021 | 0.0024 | 0.0029 | 0.0036 | 97% |
| Al–Cl | 2.076 | 1 | 0.0020 | 0.0020 | 0.0021 | 0.0024 | 0.0029 | 0.0036 | 98% |
| Al–Cl | 2.081 | 1 | 0.0020 | 0.0020 | 0.0021 | 0.0024 | 0.0030 | 0.0037 | 98% |
| Al–Cl | 2.084 | 1 | 0.0020 | 0.0021 | 0.0022 | 0.0025 | 0.0031 | 0.0038 | 96% |
| Al–Cl | 2.092 | 1 | 0.0021 | 0.0021 | 0.0022 | 0.0025 | 0.0032 | 0.0039 | 96% |
| Al–Cl | 2.104 | 1 | 0.0021 | 0.0022 | 0.0023 | 0.0027 | 0.0033 | 0.0041 | 97% |
| Al–Cl | 2.105 | 1 | 0.0021 | 0.0022 | 0.0023 | 0.0027 | 0.0034 | 0.0041 | 97% |
| Al–Cl | 2.113 | 1 | 0.0022 | 0.0022 | 0.0024 | 0.0027 | 0.0034 | 0.0042 | 96% |
| Al–Cl | 2.122 | 1 | 0.0023 | 0.0024 | 0.0027 | 0.0032 | 0.0041 | 0.0052 | 96% |
| Al–Cl | 2.125 | 1 | 0.0022 | 0.0023 | 0.0024 | 0.0028 | 0.0036 | 0.0045 | 96% |
| Al–Cl | 2.126 | 1 | 0.0023 | 0.0023 | 0.0025 | 0.0029 | 0.0037 | 0.0046 | 96% |
| Al–Cl | 2.133 | 1 | 0.0023 | 0.0024 | 0.0026 | 0.0031 | 0.0039 | 0.0049 | 97% |
| Al–Cl | 2.137 | 1 | 0.0023 | 0.0024 | 0.0027 | 0.0031 | 0.0041 | 0.0051 | 96% |
| Al–Cl | 2.145 | 1 | 0.0024 | 0.0024 | 0.0026 | 0.0031 | 0.0040 | 0.0050 | 96% |
| Al–Cl | 2.153 | 1 | 0.0024 | 0.0025 | 0.0028 | 0.0034 | 0.0044 | 0.0056 | 95% |
| Al–Cl | 2.154 | 1 | 0.0024 | 0.0025 | 0.0028 | 0.0033 | 0.0043 | 0.0054 | 96% |
| Al–Cl | 2.160 | 1 | 0.0025 | 0.0026 | 0.0029 | 0.0035 | 0.0046 | 0.0058 | 96% |
| Al–Cl | 2.166 | 1 | 0.0025 | 0.0026 | 0.0029 | 0.0034 | 0.0045 | 0.0057 | 97% |
| Al–Cl | 2.173 | 1 | 0.0026 | 0.0027 | 0.0031 | 0.0038 | 0.0050 | 0.0063 | 96% |
| Al–Cl | 2.179 | 1 | 0.0026 | 0.0027 | 0.0031 | 0.0037 | 0.0049 | 0.0062 | 96% |
| Al–Cl | 2.180 | 1 | 0.0026 | 0.0027 | 0.0031 | 0.0037 | 0.0049 | 0.0063 | 95% |
| Al–Cl | 2.183 | 1 | 0.0026 | 0.0027 | 0.0031 | 0.0038 | 0.0050 | 0.0063 | 97% |
| Al–Cl | 2.187 | 1 | 0.0026 | 0.0027 | 0.0031 | 0.0037 | 0.0049 | 0.0062 | 95% |
| Al–Cl | 2.188 | 1 | 0.0027 | 0.0027 | 0.0031 | 0.0038 | 0.0050 | 0.0063 | 95% |
| Al–Cl | 2.209 | 1 | 0.0028 | 0.0028 | 0.0033 | 0.0040 | 0.0053 | 0.0068 | 95% |
| Al–Cl | 2.237 | 1 | 0.0029 | 0.0030 | 0.0035 | 0.0043 | 0.0058 | 0.0073 | 95% |
| Al–Cl | 2.239 | 1 | 0.0029 | 0.0030 | 0.0035 | 0.0043 | 0.0058 | 0.0075 | 94% |
| Al–Cl | 2.247 | 1 | 0.0029 | 0.0030 | 0.0035 | 0.0044 | 0.0059 | 0.0075 | 96% |
| Al–Cl | 2.249 | 1 | 0.0030 | 0.0031 | 0.0036 | 0.0045 | 0.0060 | 0.0077 | 94% |
| Al–Cl | 2.251 | 1 | 0.0030 | 0.0031 | 0.0036 | 0.0045 | 0.0061 | 0.0078 | 96% |
| Al–Cl | 2.260 | 1 | 0.0030 | 0.0032 | 0.0038 | 0.0047 | 0.0064 | 0.0082 | 94% |
| Al–Cl | 2.279 | 1 | 0.0032 | 0.0033 | 0.0040 | 0.0050 | 0.0068 | 0.0088 | 93% |
| Al–Cl | 2.289 | 1 | 0.0033 | 0.0034 | 0.0041 | 0.0053 | 0.0072 | 0.0093 | 94% |
| Bi–Cl | 2.394 | 1 | 0.0016 | 0.0016 | 0.0019 | 0.0024 | 0.0033 | 0.0042 | 97% |
| Bi–Cl | 2.394 | 1 | 0.0016 | 0.0017 | 0.0020 | 0.0024 | 0.0033 | 0.0043 | 97% |
| Bi–Cl | 2.396 | 1 | 0.0016 | 0.0017 | 0.0020 | 0.0025 | 0.0033 | 0.0043 | 96% |
| Bi–Cl | 2.396 | 1 | 0.0016 | 0.0017 | 0.0020 | 0.0024 | 0.0033 | 0.0043 | 97% |

Where a shell is narrow, a measurement sees its thermal σ² and the static variance of its lengths added together. By kind, and split at any gap of over 0.2 Å, these are:

| Pair | Contacts in the primitive cell | Mean length (Å) | Static variance (Å²) | Thermal σ² at 20 K (Å²) | At 300 K | Range of lengths (Å) | Range of σ² at 300 K |
| --- | --- | --- | --- | --- | --- | --- | --- |
| Al–Cl | 40 | 2.149 | 0.0045 | 0.0024 | 0.0033 | 2.065 to 2.289 | 0.0023 to 0.0053 |
| Bi–Cl | 4 | 2.395 | 0.0000 | 0.0016 | 0.0024 | 2.394 to 2.396 | 0.0024 to 0.0025 |

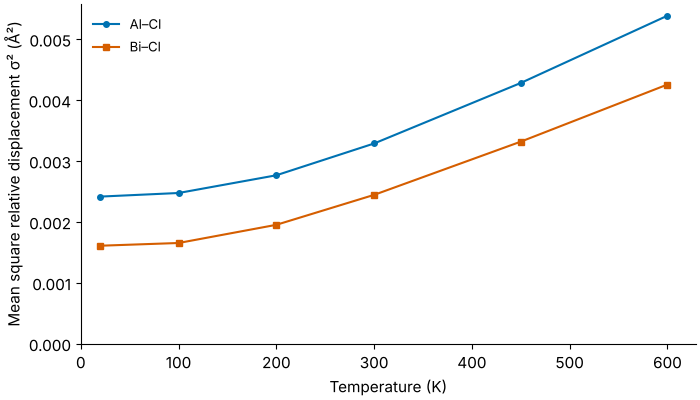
The mean σ² of each kind of near contact in S515. A stiff bond has a small value that rises slowly.

#### Pair distribution

Every pair within 13.5 Å adds a Gaussian of variance σ² at its distance. With ρᵢⱼ(r) the pairs of two elements per Å and per atom, each counted from both of its atoms, ρ the atoms per Å³ and w an element's weight, G(r) = Σ wᵢ·wⱼ·ρᵢⱼ(r)/(⟨w⟩²·r) − 4πr·ρ. Here ρ = 1/29.401. For X-rays w is taken as the atomic number, and for neutrons it is the natural element's scattering length in pymatgen's table. At 300 K, in 1/Å²:

| r (Å) | X-rays | neutrons |
| --- | --- | --- |
| 1.20 | −0.51 | −0.51 |
| 1.30 | −0.56 | −0.56 |
| 1.40 | −0.60 | −0.60 |
| 1.50 | −0.64 | −0.64 |
| 1.60 | −0.68 | −0.68 |
| 1.70 | −0.73 | −0.73 |
| 1.80 | −0.77 | −0.77 |
| 1.90 | −0.81 | −0.81 |
| 2.00 | −0.51 | −0.53 |
| 2.10 | 0.65 | 0.54 |
| 2.20 | 0.09 | 0.02 |
| 2.30 | −0.36 | −0.55 |
| 2.40 | 0.57 | −0.42 |
| 2.50 | −0.68 | −0.93 |
| 2.60 | −0.20 | −0.78 |
| 2.70 | 0.50 | −0.55 |
| 2.80 | 0.49 | −0.57 |
| 2.90 | 0.02 | −0.74 |
| 3.00 | −0.36 | −0.83 |
| 3.10 | −0.49 | −0.71 |
| 3.20 | −0.23 | −0.15 |
| 3.30 | 0.37 | 1.02 |
| 3.40 | 1.02 | 2.38 |
| 3.50 | 1.27 | 3.01 |
| 3.60 | 1.04 | 2.55 |
| 3.70 | 0.55 | 1.50 |
| 3.80 | 0.13 | 0.69 |
| 3.90 | −0.10 | 0.28 |
| 4.00 | −0.26 | 0.04 |
| 4.10 | −0.39 | −0.16 |
| 4.20 | −0.49 | −0.33 |
| 4.30 | −0.55 | −0.49 |
| 4.40 | −0.52 | −0.63 |
| 4.50 | −0.39 | −0.73 |
| 4.60 | −0.32 | −0.82 |
| 4.70 | −0.42 | −0.87 |
| 4.80 | −0.58 | −0.90 |
| 4.90 | −0.62 | −0.86 |
| 5.00 | −0.51 | −0.75 |
| 5.10 | −0.32 | −0.58 |
| 5.20 | −0.14 | −0.38 |
| 5.30 | −0.01 | −0.16 |
| 5.40 | 0.05 | 0.02 |
| 5.50 | 0.06 | 0.09 |
| 5.60 | 0.01 | 0.02 |
| 5.70 | −0.03 | −0.07 |
| 5.80 | −0.01 | −0.06 |
| 5.90 | 0.06 | 0.05 |
| 6.00 | 0.09 | 0.20 |
| 6.10 | 0.07 | 0.33 |
| 6.20 | −0.01 | 0.42 |
| 6.30 | −0.08 | 0.47 |
| 6.40 | −0.15 | 0.49 |
| 6.50 | −0.19 | 0.50 |
| 6.60 | −0.21 | 0.50 |
| 6.70 | −0.19 | 0.51 |
| 6.80 | −0.14 | 0.51 |
| 6.90 | −0.08 | 0.48 |
| 7.00 | −0.01 | 0.40 |
| 7.10 | 0.08 | 0.29 |
| 7.20 | 0.18 | 0.16 |
| 7.30 | 0.28 | 0.02 |
| 7.40 | 0.31 | −0.12 |
| 7.50 | 0.25 | −0.25 |
| 7.60 | 0.11 | −0.37 |
| 7.70 | −0.05 | −0.48 |
| 7.80 | −0.18 | −0.56 |
| 7.90 | −0.26 | −0.61 |
| 8.00 | −0.33 | −0.62 |

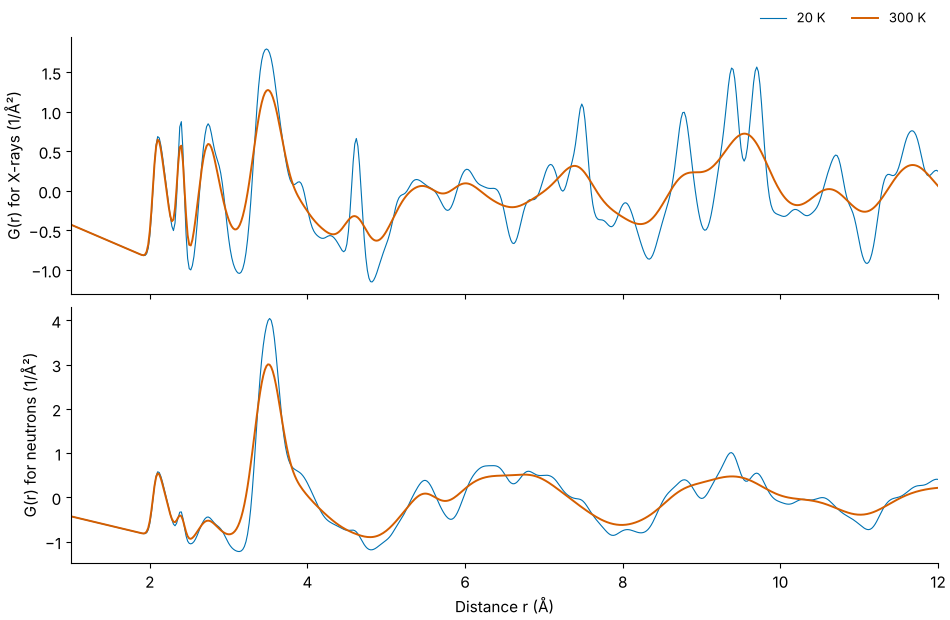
The reduced pair distribution function of S515 at 20 and 300 K, weighted for X-rays and for neutrons. The peaks' widths come from harmonic vibration alone, with no instrument's blur.

#### Kinetic energies and isotopes

An atom's kinetic energy K is half of its share of every mode's energy, and its mean force constant is its mass times its mean square angular frequency. K exceeds the classical 3kT/2 by an amount that, when hot, goes as the force constant over the mass, so among one element's sites the stiffest draws the heavy isotopes most. Modes too soft to count elsewhere are given their classical energy here. For a nominal isotope one unit heavier than the element's mean mass m, whether or not it has one, ln β = (K/kT − 3/2)/(m + 1), to first order in the mass. For the first site below at 300 K that is (50.266/25.852 − 1.5)/(26.98 + 1) = 15.88×10⁻³. Between two phases at equilibrium the difference of their 1000 ln β is the vibrational part of the fractionation, per thousand. In the heaviest elements the nucleus's size matters more.

| Element | Atoms | Nearest neighbour (Å) | K at 20 K (meV) | K at 300 K | K at 600 K | Force constant (N/m) | 1000 ln β at 300 K | At 600 K |
| --- | --- | --- | --- | --- | --- | --- | --- | --- |
| Al | 1 | 2.070 | 33.789 | 50.266 | 83.700 | 269 | 15.88 | 4.25 |
| Al | 1 | 2.068 | 33.992 | 50.423 | 83.789 | 273 | 16.10 | 4.31 |
| Al | 1 | 2.065 | 34.003 | 50.473 | 83.830 | 275 | 16.17 | 4.34 |
| Al | 1 | 2.076 | 33.971 | 50.317 | 83.718 | 270 | 15.95 | 4.26 |
| Al | 1 | 2.071 | 33.848 | 50.395 | 83.782 | 273 | 16.06 | 4.30 |
| Al | 1 | 2.069 | 33.624 | 50.227 | 83.691 | 269 | 15.83 | 4.24 |
| Al | 1 | 2.065 | 34.157 | 50.517 | 83.856 | 277 | 16.23 | 4.35 |
| Al | 1 | 2.067 | 33.979 | 50.429 | 83.801 | 274 | 16.11 | 4.32 |
| Al | 1 | 2.081 | 34.159 | 50.393 | 83.755 | 272 | 16.06 | 4.28 |
| Al | 1 | 2.074 | 33.692 | 50.309 | 83.734 | 271 | 15.94 | 4.27 |
| Cl | 1 | 2.105 | 15.850 | 42.225 | 79.367 | 104 | 3.66 | 0.96 |
| Cl | 1 | 2.154 | 16.628 | 42.125 | 79.293 | 99 | 3.55 | 0.92 |
| Cl | 1 | 2.396 | 15.541 | 41.810 | 79.117 | 89 | 3.22 | 0.83 |
| Cl | 1 | 2.237 | 17.806 | 42.477 | 79.463 | 108 | 3.93 | 1.01 |
| Cl | 1 | 2.113 | 15.454 | 42.109 | 79.303 | 100 | 3.54 | 0.93 |
| Cl | 1 | 2.173 | 15.985 | 41.941 | 79.192 | 93 | 3.36 | 0.87 |
| Cl | 1 | 2.239 | 17.643 | 42.346 | 79.391 | 104 | 3.79 | 0.97 |
| Cl | 1 | 2.070 | 15.219 | 42.336 | 79.445 | 109 | 3.78 | 1.00 |
| Cl | 1 | 2.065 | 15.058 | 42.428 | 79.499 | 112 | 3.87 | 1.03 |
| Cl | 1 | 2.133 | 15.094 | 41.931 | 79.203 | 94 | 3.35 | 0.87 |
| Cl | 1 | 2.137 | 16.211 | 42.095 | 79.284 | 99 | 3.52 | 0.92 |
| Cl | 1 | 2.126 | 15.723 | 42.062 | 79.271 | 98 | 3.48 | 0.91 |
| Cl | 1 | 2.076 | 14.689 | 42.227 | 79.387 | 105 | 3.66 | 0.97 |
| Cl | 1 | 2.065 | 14.968 | 42.365 | 79.466 | 110 | 3.81 | 1.01 |
| Cl | 1 | 2.394 | 15.297 | 41.804 | 79.115 | 89 | 3.21 | 0.83 |
| Cl | 1 | 2.071 | 14.815 | 42.249 | 79.400 | 106 | 3.68 | 0.98 |
| Cl | 1 | 2.630 | 14.983 | 41.064 | 78.715 | 65 | 2.43 | 0.62 |
| Cl | 1 | 2.187 | 17.211 | 42.165 | 79.302 | 99 | 3.59 | 0.93 |
| Cl | 1 | 2.183 | 16.528 | 41.941 | 79.185 | 93 | 3.36 | 0.86 |
| Cl | 1 | 2.122 | 15.079 | 41.951 | 79.216 | 95 | 3.37 | 0.88 |
| Cl | 1 | 2.166 | 16.132 | 41.949 | 79.198 | 93 | 3.37 | 0.87 |
| Cl | 1 | 2.104 | 15.858 | 42.255 | 79.383 | 105 | 3.69 | 0.97 |
| Cl | 1 | 2.247 | 18.093 | 42.553 | 79.501 | 110 | 4.01 | 1.03 |
| Cl | 1 | 2.396 | 15.642 | 41.809 | 79.115 | 89 | 3.22 | 0.83 |
| Cl | 1 | 2.084 | 15.073 | 42.304 | 79.422 | 107 | 3.74 | 0.99 |
| Cl | 1 | 2.125 | 15.447 | 41.998 | 79.239 | 96 | 3.42 | 0.89 |
| Cl | 1 | 2.209 | 16.731 | 41.932 | 79.176 | 92 | 3.35 | 0.86 |
| Cl | 1 | 2.249 | 17.236 | 42.259 | 79.347 | 102 | 3.69 | 0.95 |
| Cl | 1 | 2.069 | 15.151 | 42.348 | 79.453 | 109 | 3.79 | 1.01 |
| Cl | 1 | 2.068 | 14.799 | 42.319 | 79.440 | 108 | 3.76 | 1.00 |
| Cl | 1 | 2.188 | 16.275 | 41.896 | 79.162 | 91 | 3.31 | 0.85 |
| Cl | 1 | 2.153 | 16.332 | 42.066 | 79.263 | 97 | 3.49 | 0.91 |
| Cl | 1 | 2.145 | 15.257 | 41.831 | 79.144 | 91 | 3.24 | 0.84 |
| Cl | 1 | 2.081 | 14.722 | 42.199 | 79.368 | 104 | 3.63 | 0.96 |
| Cl | 1 | 2.067 | 14.768 | 42.311 | 79.436 | 108 | 3.75 | 1.00 |
| Cl | 1 | 2.394 | 15.441 | 41.809 | 79.116 | 89 | 3.22 | 0.83 |
| Cl | 1 | 2.074 | 15.096 | 42.278 | 79.413 | 107 | 3.71 | 0.99 |
| Cl | 1 | 2.650 | 15.394 | 41.133 | 78.750 | 67 | 2.50 | 0.63 |
| Cl | 1 | 2.180 | 16.725 | 42.088 | 79.265 | 97 | 3.51 | 0.91 |
| Cl | 1 | 2.160 | 15.906 | 41.847 | 79.144 | 90 | 3.26 | 0.84 |
| Cl | 1 | 2.092 | 15.258 | 42.182 | 79.352 | 103 | 3.61 | 0.95 |
| Cl | 1 | 2.179 | 16.598 | 42.012 | 79.226 | 95 | 3.43 | 0.89 |
| Bi | 1 | 2.396 | 7.595 | 39.641 | 77.997 | 147 | 0.16 | 0.04 |
| Bi | 1 | 2.394 | 7.662 | 39.641 | 77.997 | 147 | 0.16 | 0.04 |
| Bi | 1 | 2.396 | 7.529 | 39.628 | 77.990 | 145 | 0.16 | 0.04 |
| Bi | 1 | 2.394 | 7.571 | 39.633 | 77.993 | 146 | 0.16 | 0.04 |

### Limits

As a test, six supercells were drawn from the harmonic phonons' own distribution of displacements, with zero-point motion. This is the rms force that the harmonic constants miss in them, as a share of the whole, at the first of 100, 300 and 600 K where it passes 40%. The test's supercell is smaller than the phonons', and has harmonic constants of its own. A large share need not shift an element's mean frequency much.

| T (K) | All atoms of S515 | Al | Cl | Bi |
| --- | --- | --- | --- | --- |
| 300 | 43% | 34% | 48% | 48% |

The motion is harmonic, so the peaks are symmetric. These values have no error bar of their own. With the force constants interpolated between the supercell's own wave vectors, S515 has imaginary modes down to 0.14i THz, which are left out of any sum that meets them. At q = (−1/12, −1/12, −1/6) in the conventional cell's reciprocal axes, interpolation gives 0.14i THz, and a supercell that holds that wave vector gives 0.15 THz. So that mode is an artefact of the interpolation. In S515 43% of the rms force at 300 K isn't harmonic, so its values at that temperature and above are rough. No separate long-range electric term is added to the phonons, so the splitting of longitudinal from transverse optical modes is missing at Γ and rough near it.
